# Simulated properties of Cs5K5Rb6Tl5Au6Cl18F9, polymorph S7

The nominal charges in Cs5K5Rb6Tl5Au6Cl18F9 are Cs +1, K +1, Rb +1, Tl +1, Au +1, Cl -1 and F -1. A structure search gave the polymorphs and their orderings their names. “The learned potential” is the interatomic potential of that search. Our DFT code, like VASP, is a plane-wave DFT code. These logs supplement a report on the compound, whose other calculations supply the inputs that aren't derived here.

S12, an ordered state of polymorph S7, as relaxed in r²SCAN+rVV10 with no U, in fractional coordinates:
P1; a 11.809, b 12.460, c 12.966, α 62.5, β 88.3, γ 68.8
Cs 0.787 0.552 0.742
Cs 0.974 0.582 0.237
Cs 0.195 0.240 0.163
Cs 0.631 0.754 0.034
Cs 0.671 0.206 0.822
K 0.147 0.291 0.547
K 0.353 0.133 0.897
K 0.047 0.978 0.112
K 0.454 0.819 0.281
K 0.401 0.388 0.566
Rb 0.480 0.367 0.055
Rb 0.758 0.866 0.283
Rb 0.159 0.854 0.860
Rb 0.047 0.950 0.525
Rb 0.307 0.604 0.249
Rb 0.684 0.479 0.471
Tl 0.683 0.147 0.448
Tl 0.528 0.026 0.687
Tl 0.098 0.671 0.468
Tl 0.113 0.569 0.819
Tl 0.403 0.656 0.604
Au 0.836 0.336 0.070
Au 0.483 0.050 0.424
Au 0.861 0.862 0.820
Au 0.996 0.201 0.787
Au 0.417 0.809 0.737
Au 0.799 0.348 0.289
Cl 0.778 0.165 0.111
Cl 0.200 0.553 0.048
Cl 0.373 0.271 0.356
Cl 0.268 0.002 0.598
Cl 0.836 0.842 0.657
Cl 0.894 0.882 0.983
Cl 0.922 0.542 0.514
Cl 0.585 0.829 0.488
Cl 0.064 0.252 0.913
Cl 0.486 0.081 0.129
Cl 0.895 0.508 0.018
Cl 0.191 0.937 0.321
Cl 0.926 0.152 0.660
Cl 0.551 0.615 0.888
Cl 0.589 0.455 0.228
Cl 0.309 0.876 0.046
Cl 0.005 0.256 0.364
Cl 0.365 0.408 0.803
F 0.610 0.485 0.667
F 0.007 0.783 0.266
F 0.614 0.229 0.577
F 0.567 0.020 0.867
F 0.193 0.496 0.425
F 0.685 0.696 0.267
F 0.344 0.194 0.681
F 0.174 0.744 0.725
F 0.430 0.602 0.427
Cs has 6 to 8 Cl/F at 2.78–3.74 Å; Rb has 6 or 7 Cl/F at 2.62–3.68 Å (uncounted ones from 3.51); K has 5 or 6 Cl/F at 2.49–3.33 Å; Tl has 3 or 4 Cl/F at 2.31–3.42 Å (uncounted ones from 3.20); Au has 2 Cl at 2.27–2.31 Å.
By those neighbours, the Cs polyhedra share corners, edges and faces with one another and form sheets; the Rb polyhedra share corners, edges and faces with one another and form sheets; the K polyhedra share corners and edges with one another and form chains; the Tl polyhedra share corners with one another and form isolated groups; no two Au share an anion. All the bonds between cations and anions together form a three-dimensional network.

A calculation below may use another cell or other axes, or relax the structure again.

## Charges and bonding of Cs5K5Rb6Tl5Au6Cl18F9 in polymorph S7

It is one ordered structure, in space group P1.

Bader's analysis divides space at the surfaces across which the electron density has no gradient, so that each nucleus has a basin. The basins were found in the density of all electrons, rebuilt from the projector-augmented waves, with the weights of Yu and Trinkle in critic2. The smooth valence density was then added up in them, since a grid can't resolve the cusps at the nuclei.

The cell has 54 atoms, and these vectors in Å, which fix the axes x, y and z and all fractional coordinates: a₁ = (11.8091, 0.0144, -0.0290); a₂ = (4.4837, 11.6254, -0.0686); a₃ = (0.4151, 6.3310, 11.3073). The density is that of r²SCAN+rVV10 in VASP at 600 eV, on a 2×2×2 mesh of k-points, and is tabulated on a grid of 180×180×192 points.

```
       N       E                     dE             d eps       ncg     rms          rms(c)
DAV:   1    -0.105708591890E+04   -0.10571E+04   -0.32616E+01  8480   0.467E+01    0.569E+01
DAV:   2    -0.105544525749E+04    0.16407E+01   -0.64867E+00  8720   0.184E+01    0.350E+01
DAV:   3    -0.105522436945E+04    0.22089E+00   -0.61069E+00  8768   0.155E+01    0.685E+00
DAV:   4    -0.105497503108E+04    0.24934E+00   -0.16420E+00  8656   0.110E+01    0.588E+00
DAV:   5    -0.105498731607E+04   -0.12285E-01   -0.44237E-01  9120   0.216E+00    0.230E+00
DAV:   6    -0.105498819403E+04   -0.87796E-03   -0.65295E-02  9648   0.191E+00    0.208E+00
DAV:   7    -0.105498141179E+04    0.67822E-02   -0.25028E-02  9160   0.642E-01    0.953E-01
DAV:   8    -0.105497844564E+04    0.29662E-02   -0.94632E-03  9904   0.539E-01    0.111E+00
DAV:   9    -0.105497665953E+04    0.17861E-02   -0.54183E-03  9496   0.456E-01    0.210E-01
DAV:  10    -0.105497671560E+04   -0.56068E-04   -0.31513E-03  9496   0.219E-01    0.146E-01
DAV:  11    -0.105497655213E+04    0.16346E-03   -0.61045E-04  9432   0.121E-01    0.155E-01
DAV:  12    -0.105497652691E+04    0.25227E-04   -0.40344E-04  9248   0.733E-02    0.124E-01
DAV:  13    -0.105497652603E+04    0.87432E-06   -0.11408E-04  6416   0.741E-02
   1 F= -.10549765E+04 E0= -.10549765E+04  d E =-.254665E-16
```

This is critic2's table, with the atoms in order of atomic number. Volumes are in bohr³, each of 0.14818 Å³. The last column has the valence electrons in each basin, and the columns cp, ncp and mult, which label the sites, aren't used. Nor are Pop and Lap, the sums of the whole density and its Laplacian, which the cusps spoil.

```
* Integrated atomic properties
# Integrable properties 1 to 4
# Id   cp   ncp   Name  Z   mult     Volume            Pop             Lap          electrons
  1    1    1      F    9   --   1.21941820E+02  9.86092211E+00  6.98420912E-01  7.84067890E+00
  2    2    2      F    9   --   1.20764115E+02  9.88380709E+00 -4.21427009E+00  7.83336335E+00
  3    3    3      F    9   --   1.17875213E+02  9.79558378E+00  8.12408653E-01  7.80891463E+00
  4    4    4      F    9   --   1.14060911E+02  9.81214123E+00 -8.34425228E+00  7.82529597E+00
  5    5    5      F    9   --   1.07071380E+02  9.84221465E+00  1.63489262E+00  7.82688103E+00
  6    6    6      F    9   --   1.26011184E+02  9.84226855E+00 -3.08290864E+00  7.87696175E+00
  7    7    7      F    9   --   1.23132201E+02  9.83249615E+00  9.88191392E-01  7.82591103E+00
  8    8    8      F    9   --   1.13021452E+02  9.87375356E+00 -2.33825866E+00  7.82131889E+00
  9    9    9      F    9   --   1.17744590E+02  9.83271545E+00  1.32402311E+01  7.85350174E+00
  10   10   10     Cl   17  --   2.45860625E+02  1.78969357E+01 -2.59562686E-01  7.57871881E+00
  11   11   11     Cl   17  --   2.45812422E+02  1.78725932E+01  5.41838686E+00  7.80838415E+00
  12   12   12     Cl   17  --   2.18106390E+02  1.76506569E+01 -3.86414487E+00  7.55693159E+00
  13   13   13     Cl   17  --   2.01082549E+02  1.73802499E+01 -3.74466319E-01  7.54660696E+00
  14   14   14     Cl   17  --   2.14818729E+02  1.72508912E+01  6.82469779E-01  7.55537665E+00
  15   15   15     Cl   17  --   2.22904503E+02  1.73356416E+01 -7.36794743E+00  7.57135828E+00
  16   16   16     Cl   17  --   2.41991346E+02  1.75385283E+01 -1.35367663E+00  7.79309335E+00
  17   17   17     Cl   17  --   2.09739319E+02  1.73968758E+01 -2.27507485E+00  7.55524134E+00
  18   18   18     Cl   17  --   2.16022954E+02  1.71678383E+01 -1.89563612E+00  7.55378708E+00
  19   19   19     Cl   17  --   2.56996294E+02  1.74790150E+01 -9.52531817E+00  7.83815208E+00
  20   20   20     Cl   17  --   2.00787252E+02  1.73798765E+01 -3.29355378E-01  7.55545003E+00
  21   21   21     Cl   17  --   2.58019169E+02  1.74276595E+01  1.31963098E+00  7.83091764E+00
  22   22   22     Cl   17  --   2.10442890E+02  1.76118125E+01 -4.14635341E-01  7.53769686E+00
  23   23   23     Cl   17  --   2.21650429E+02  1.73628835E+01  6.81232891E-01  7.55338738E+00
  24   24   24     Cl   17  --   2.13474149E+02  1.76538490E+01  5.13677215E-01  7.55633808E+00
  25   25   25     Cl   17  --   2.64232822E+02  1.75061480E+01  9.83600730E-01  7.84451145E+00
  26   26   26     Cl   17  --   2.05832194E+02  1.89422923E+01  2.75148223E+00  7.55509945E+00
  27   27   27     Cl   17  --   2.42330623E+02  1.74719320E+01  2.82632401E+00  7.77987532E+00
  28   28   28     K    19  --   1.39305062E+02  1.77187726E+01 -3.72044290E-01  8.13512423E+00
  29   29   29     K    19  --   1.41216478E+02  1.78511326E+01  1.94201576E-01  8.14285752E+00
  30   30   30     K    19  --   1.44698531E+02  1.75964297E+01  2.06084840E-01  8.14363050E+00
  31   31   31     K    19  --   1.37969567E+02  1.85355295E+01  1.88409178E-01  8.14557396E+00
  32   32   32     K    19  --   1.32457519E+02  1.80482561E+01  1.41694318E+01  8.13495210E+00
  33   33   33     Rb   37  --   1.93992558E+02  3.46613548E+01  1.16583802E+00  8.13721798E+00
  34   34   34     Rb   37  --   2.00258755E+02  3.47167742E+01 -2.45556082E-01  8.12606730E+00
  35   35   35     Rb   37  --   1.82143547E+02  3.47538837E+01  1.82212556E+00  8.15117550E+00
  36   36   36     Rb   37  --   1.88033478E+02  3.52125611E+01 -9.21813753E+00  8.14568444E+00
  37   37   37     Rb   37  --   1.87076141E+02  3.46770275E+01 -2.89008386E-01  8.12961586E+00
  38   38   38     Rb   37  --   1.80725525E+02  3.48429587E+01 -2.95950432E+00  8.12731862E+00
  39   39   39     Cs   55  --   2.46159003E+02  5.22246718E+01 -3.01856735E+00  8.13824858E+00
  40   40   40     Cs   55  --   2.40780524E+02  5.25084443E+01  4.22165263E+00  8.12874422E+00
  41   41   41     Cs   55  --   2.54611696E+02  5.27266536E+01 -8.21045825E-01  8.14423727E+00
  42   42   42     Cs   55  --   2.49466040E+02  5.20488129E+01 -9.14340858E-01  8.13078823E+00
  43   43   43     Cs   55  --   2.53870348E+02  5.70536712E+01 -2.22124066E+00  8.11863080E+00
  44   44   44     Au   79  --   1.94442255E+02  7.36928705E+01 -6.91045517E+00  1.87262675E+01
  45   45   45     Au   79  --   1.91025539E+02  7.92074180E+01  1.18438356E+01  1.87313075E+01
  46   46   46     Au   79  --   2.02224598E+02  7.64494164E+01  8.13174524E+00  1.87215167E+01
  47   47   47     Au   79  --   2.26832279E+02  7.67155988E+01 -1.09978392E+00  1.87747314E+01
  48   48   48     Au   79  --   1.91365650E+02  7.50989019E+01  7.49404229E+00  1.87444782E+01
  49   49   49     Au   79  --   1.84817691E+02  7.49804994E+01  6.44482675E+00  1.87422564E+01
  50   50   50     Tl   81  --   2.28610855E+02  7.80775486E+01  3.82649890E+00  1.42860985E+01
  51   51   51     Tl   81  --   1.91273874E+02  7.74394843E+01  7.05154478E+00  1.42246346E+01
  52   52   52     Tl   81  --   2.37805035E+02  7.72689216E+01  5.30606178E+00  1.42752636E+01
  53   53   53     Tl   81  --   2.26310753E+02  7.74387000E+01  3.29753245E+00  1.42838627E+01
  54   54   54     Tl   81  --   2.01547763E+02  7.89389994E+01 -3.42055888E+01  1.42259618E+01
------------------------------------------------------------------------------------------------
  Sum                            1.05007486E+04  1.81538688E+03  1.41966439E-11  5.22000000E+02
```

critic2 took 20.0 s, reading the grids included, with 16 threads (AMD EPYC).

The basins hold 522.000 of the cell's 522 valence electrons, and fill 1556.05 of its 1556.05 Å³. An atom's charge is the valence count that the calculation gives it, less the electrons N in its basin. Its radius is that of a sphere of the basin's volume.

| Site | Atoms | Fractional position | Valence | N | Charge (e) | Volume (Å³) | Radius (Å) |
| --- | --- | --- | --- | --- | --- | --- | --- |
| Cs1 | 1 | 0.787 0.552 0.742 | 9 | 8.138 | +0.862 | 36.48 | 2.06 |
| Cs2 | 1 | 0.974 0.582 0.237 | 9 | 8.129 | +0.871 | 35.68 | 2.04 |
| Cs3 | 1 | 0.195 0.240 0.163 | 9 | 8.144 | +0.856 | 37.73 | 2.08 |
| Cs4 | 1 | 0.631 0.754 0.034 | 9 | 8.131 | +0.869 | 36.97 | 2.07 |
| Cs5 | 1 | 0.671 0.206 0.822 | 9 | 8.119 | +0.881 | 37.62 | 2.08 |
| K1 | 1 | 0.147 0.291 0.547 | 9 | 8.135 | +0.865 | 20.64 | 1.70 |
| K2 | 1 | 0.353 0.133 0.897 | 9 | 8.143 | +0.857 | 20.93 | 1.71 |
| K3 | 1 | 0.047 0.978 0.112 | 9 | 8.144 | +0.856 | 21.44 | 1.72 |
| K4 | 1 | 0.454 0.819 0.281 | 9 | 8.146 | +0.854 | 20.45 | 1.70 |
| K5 | 1 | 0.401 0.388 0.566 | 9 | 8.135 | +0.865 | 19.63 | 1.67 |
| Rb1 | 1 | 0.480 0.367 0.055 | 9 | 8.137 | +0.863 | 28.75 | 1.90 |
| Rb2 | 1 | 0.758 0.866 0.283 | 9 | 8.126 | +0.874 | 29.68 | 1.92 |
| Rb3 | 1 | 0.159 0.854 0.860 | 9 | 8.151 | +0.849 | 26.99 | 1.86 |
| Rb4 | 1 | 0.047 0.950 0.525 | 9 | 8.146 | +0.854 | 27.86 | 1.88 |
| Rb5 | 1 | 0.307 0.604 0.249 | 9 | 8.130 | +0.870 | 27.72 | 1.88 |
| Rb6 | 1 | 0.684 0.479 0.471 | 9 | 8.127 | +0.873 | 26.78 | 1.86 |
| Tl1 | 1 | 0.683 0.147 0.448 | 15 | 14.286 | +0.714 | 33.88 | 2.01 |
| Tl2 | 1 | 0.528 0.026 0.687 | 15 | 14.225 | +0.775 | 28.34 | 1.89 |
| Tl3 | 1 | 0.098 0.671 0.468 | 15 | 14.275 | +0.725 | 35.24 | 2.03 |
| Tl4 | 1 | 0.113 0.569 0.819 | 15 | 14.284 | +0.716 | 33.54 | 2.00 |
| Tl5 | 1 | 0.403 0.656 0.604 | 15 | 14.226 | +0.774 | 29.87 | 1.92 |
| Au1 | 1 | 0.836 0.336 0.070 | 19 | 18.726 | +0.274 | 28.81 | 1.90 |
| Au2 | 1 | 0.483 0.050 0.424 | 19 | 18.731 | +0.269 | 28.31 | 1.89 |
| Au3 | 1 | 0.861 0.862 0.820 | 19 | 18.721 | +0.279 | 29.97 | 1.93 |
| Au4 | 1 | 0.996 0.201 0.787 | 19 | 18.775 | +0.225 | 33.61 | 2.00 |
| Au5 | 1 | 0.417 0.809 0.737 | 19 | 18.744 | +0.256 | 28.36 | 1.89 |
| Au6 | 1 | 0.799 0.348 0.289 | 19 | 18.742 | +0.258 | 27.39 | 1.87 |
| Cl1 | 1 | 0.778 0.165 0.111 | 7 | 7.579 | -0.579 | 36.43 | 2.06 |
| Cl2 | 1 | 0.200 0.553 0.048 | 7 | 7.808 | -0.808 | 36.43 | 2.06 |
| Cl3 | 1 | 0.373 0.271 0.356 | 7 | 7.557 | -0.557 | 32.32 | 1.98 |
| Cl4 | 1 | 0.268 0.002 0.598 | 7 | 7.547 | -0.547 | 29.80 | 1.92 |
| Cl5 | 1 | 0.836 0.842 0.657 | 7 | 7.555 | -0.555 | 31.83 | 1.97 |
| Cl6 | 1 | 0.894 0.882 0.983 | 7 | 7.571 | -0.571 | 33.03 | 1.99 |
| Cl7 | 1 | 0.922 0.542 0.514 | 7 | 7.793 | -0.793 | 35.86 | 2.05 |
| Cl8 | 1 | 0.585 0.829 0.488 | 7 | 7.555 | -0.555 | 31.08 | 1.95 |
| Cl9 | 1 | 0.064 0.252 0.913 | 7 | 7.554 | -0.554 | 32.01 | 1.97 |
| Cl10 | 1 | 0.486 0.081 0.129 | 7 | 7.838 | -0.838 | 38.08 | 2.09 |
| Cl11 | 1 | 0.895 0.508 0.018 | 7 | 7.556 | -0.556 | 29.75 | 1.92 |
| Cl12 | 1 | 0.191 0.937 0.321 | 7 | 7.831 | -0.831 | 38.23 | 2.09 |
| Cl13 | 1 | 0.926 0.152 0.660 | 7 | 7.538 | -0.538 | 31.18 | 1.95 |
| Cl14 | 1 | 0.551 0.615 0.888 | 7 | 7.553 | -0.553 | 32.85 | 1.99 |
| Cl15 | 1 | 0.589 0.455 0.228 | 7 | 7.556 | -0.556 | 31.63 | 1.96 |
| Cl16 | 1 | 0.309 0.876 0.046 | 7 | 7.845 | -0.845 | 39.16 | 2.11 |
| Cl17 | 1 | 0.005 0.256 0.364 | 7 | 7.555 | -0.555 | 30.50 | 1.94 |
| Cl18 | 1 | 0.365 0.408 0.803 | 7 | 7.780 | -0.780 | 35.91 | 2.05 |
| F1 | 1 | 0.610 0.485 0.667 | 7 | 7.841 | -0.841 | 18.07 | 1.63 |
| F2 | 1 | 0.007 0.783 0.266 | 7 | 7.833 | -0.833 | 17.90 | 1.62 |
| F3 | 1 | 0.614 0.229 0.577 | 7 | 7.809 | -0.809 | 17.47 | 1.61 |
| F4 | 1 | 0.567 0.020 0.867 | 7 | 7.825 | -0.825 | 16.90 | 1.59 |
| F5 | 1 | 0.193 0.496 0.425 | 7 | 7.827 | -0.827 | 15.87 | 1.56 |
| F6 | 1 | 0.685 0.696 0.267 | 7 | 7.877 | -0.877 | 18.67 | 1.65 |
| F7 | 1 | 0.344 0.194 0.681 | 7 | 7.826 | -0.826 | 18.25 | 1.63 |
| F8 | 1 | 0.174 0.744 0.725 | 7 | 7.821 | -0.821 | 16.75 | 1.59 |
| F9 | 1 | 0.430 0.602 0.427 | 7 | 7.854 | -0.854 | 17.45 | 1.61 |

For an error bar the charges were found again in r²SCAN with lighter settings: 500 eV, a 1×1×1 mesh, a grid of 144×150×160 points and no rVV10.

```
* Integrated atomic properties
# Integrable properties 1 to 4
# Id   cp   ncp   Name  Z   mult     Volume            Pop             Lap          electrons
  1    1    1      F    9   --   1.21859947E+02  9.78378499E+00 -1.35926206E+00  7.84104221E+00
  2    2    2      F    9   --   1.20578050E+02  9.80250142E+00  7.89798151E+00  7.83358127E+00
  3    3    3      F    9   --   1.17965123E+02  9.71768923E+00 -4.23429886E+00  7.81000535E+00
  4    4    4      F    9   --   1.14134771E+02  9.76129062E+00  3.38677974E+01  7.82766534E+00
  5    5    5      F    9   --   1.06920147E+02  9.81501978E+00 -1.58706840E+00  7.82746579E+00
  6    6    6      F    9   --   1.25999492E+02  9.83335217E+00  6.61471375E+00  7.87799773E+00
  7    7    7      F    9   --   1.22982274E+02  9.80954778E+00  2.10419094E+00  7.82707683E+00
  8    8    8      F    9   --   1.13169643E+02  9.84024710E+00 -3.21275193E+00  7.82168929E+00
  9    9    9      F    9   --   1.17665292E+02  9.82774666E+00  1.21758760E+01  7.85386723E+00
  10   10   10     Cl   17  --   2.46031235E+02  1.78124975E+01 -7.45108282E+00  7.57939640E+00
  11   11   11     Cl   17  --   2.45757934E+02  1.78625129E+01 -1.98895422E+01  7.81057046E+00
  12   12   12     Cl   17  --   2.17977850E+02  1.70959967E+01  4.55338151E+00  7.55735631E+00
  13   13   13     Cl   17  --   2.00871153E+02  1.72961948E+01 -4.11214057E+00  7.54741558E+00
  14   14   14     Cl   17  --   2.14768765E+02  1.69642915E+01  4.58133672E+00  7.55533460E+00
  15   15   15     Cl   17  --   2.22901100E+02  1.70544662E+01  2.13917451E+00  7.57237112E+00
  16   16   16     Cl   17  --   2.41782890E+02  1.72771611E+01  3.17941014E+00  7.79418285E+00
  17   17   17     Cl   17  --   2.09895752E+02  1.71220369E+01  1.44900127E+00  7.55685406E+00
  18   18   18     Cl   17  --   2.16309041E+02  1.87652111E+01 -1.71068794E+01  7.55540901E+00
  19   19   19     Cl   17  --   2.57044378E+02  1.85318408E+01 -1.30450383E+01  7.84264032E+00
  20   20   20     Cl   17  --   2.00700864E+02  1.91297507E+01 -8.43579630E+00  7.55592242E+00
  21   21   21     Cl   17  --   2.58226988E+02  1.72381633E+01 -2.16969570E-01  7.83390448E+00
  22   22   22     Cl   17  --   2.10339027E+02  1.68877157E+01  1.12863490E+00  7.53881769E+00
  23   23   23     Cl   17  --   2.21610467E+02  1.70147474E+01 -5.02123474E-01  7.55419550E+00
  24   24   24     Cl   17  --   2.13457009E+02  1.72733335E+01  1.78657650E+00  7.55731761E+00
  25   25   25     Cl   17  --   2.64235829E+02  1.71931166E+01  6.07897983E+00  7.85035965E+00
  26   26   26     Cl   17  --   2.05800368E+02  1.70087146E+01  1.16147631E+00  7.55557344E+00
  27   27   27     Cl   17  --   2.42332379E+02  1.71034346E+01 -4.97689043E-01  7.78184093E+00
  28   28   28     K    19  --   1.39335738E+02  1.79872480E+01  3.78815512E-01  8.13437058E+00
  29   29   29     K    19  --   1.41416992E+02  1.76136016E+01 -9.55845853E-01  8.14314301E+00
  30   30   30     K    19  --   1.44804095E+02  1.76584238E+01  1.39609280E+00  8.14263024E+00
  31   31   31     K    19  --   1.38094627E+02  1.79394055E+01 -2.30344938E+00  8.14615567E+00
  32   32   32     K    19  --   1.32777611E+02  1.82796678E+01 -1.47533269E+01  8.13586915E+00
  33   33   33     Rb   37  --   1.94091162E+02  4.20984403E+01  7.36505913E+00  8.13519927E+00
  34   34   34     Rb   37  --   2.00432683E+02  3.68998184E+01 -1.20032406E+01  8.12518724E+00
  35   35   35     Rb   37  --   1.82226174E+02  3.50214351E+01 -5.62885324E+00  8.14987627E+00
  36   36   36     Rb   37  --   1.88190005E+02  3.46266998E+01  1.51714947E+01  8.14302768E+00
  37   37   37     Rb   37  --   1.87264088E+02  3.45302740E+01  4.13337205E+00  8.12993357E+00
  38   38   38     Rb   37  --   1.80968868E+02  3.44902513E+01  5.69132433E+00  8.12813279E+00
  39   39   39     Cs   55  --   2.46170688E+02  5.14143062E+01  9.35649180E-01  8.13527080E+00
  40   40   40     Cs   55  --   2.40906105E+02  5.33799580E+01 -1.06957852E+01  8.12787322E+00
  41   41   41     Cs   55  --   2.54537097E+02  1.12972366E+02  4.46889292E+01  8.14166544E+00
  42   42   42     Cs   55  --   2.49604042E+02  5.23358318E+01 -6.56408397E-01  8.13152296E+00
  43   43   43     Cs   55  --   2.53828961E+02  5.08071567E+01  1.85266306E+00  8.11794360E+00
  44   44   44     Au   79  --   1.94390369E+02  7.28126485E+01 -7.50531841E+00  1.87240808E+01
  45   45   45     Au   79  --   1.90985268E+02  7.37013056E+01 -2.12707760E+01  1.87295663E+01
  46   46   46     Au   79  --   2.02232658E+02  7.31389409E+01 -3.30874894E+00  1.87197513E+01
  47   47   47     Au   79  --   2.26868421E+02  7.46822293E+01 -2.29737223E+00  1.87728060E+01
  48   48   48     Au   79  --   1.91247315E+02  7.90491640E+01  4.29990179E-01  1.87434220E+01
  49   49   49     Au   79  --   1.84584465E+02  7.29957693E+01 -2.78910888E+00  1.87412377E+01
  50   50   50     Tl   81  --   2.28312796E+02  7.60329064E+01  3.35199445E+00  1.42819830E+01
  51   51   51     Tl   81  --   1.91165859E+02  9.37577647E+01  4.69708849E+00  1.42231981E+01
  52   52   52     Tl   81  --   2.37650393E+02  8.07398122E+01 -1.35160537E+01  1.42726386E+01
  53   53   53     Tl   81  --   2.25929844E+02  7.42065399E+01 -6.45227438E+00  1.42791261E+01
  54   54   54     Tl   81  --   2.01414498E+02  7.65742391E+01  6.97620057E+00  1.42245410E+01
------------------------------------------------------------------------------------------------
  Sum                            1.05007486E+04  1.87856857E+03 -3.23030491E-12  5.22000006E+02
```

critic2 took 16.2 s, reading the grids included, with 16 threads (AMD EPYC).

Then they were found with those settings in the hybrid HSE06.

```
       N       E                     dE             d eps       ncg     rms          rms(c)
DAV:   1    -0.238133760338E+03   -0.23813E+03   -0.77512E+00   816   0.157E+01    0.284E+01
DAV:   2    -0.238248088464E+03   -0.11433E+00   -0.84197E-01  1024   0.328E+00    0.258E+01
DAV:   3    -0.238244781670E+03    0.33068E-02   -0.80109E-02  1088   0.118E+00    0.211E+01
DAV:   4    -0.238239625773E+03    0.51559E-02   -0.21628E-02   768   0.569E-01    0.161E+01
DAV:   5    -0.238238271531E+03    0.13542E-02   -0.97953E-03   496   0.349E-01    0.123E+01
DAV:   6    -0.238238067579E+03    0.20395E-03   -0.68464E-03   576   0.305E-01    0.932E+00
DAV:   7    -0.238238161496E+03   -0.93918E-04   -0.33453E-03   496   0.244E-01    0.708E+00
DAV:   8    -0.238238143740E+03    0.17756E-04   -0.93917E-04   384   0.190E-01    0.538E+00
DAV:   9    -0.238238164079E+03   -0.20339E-04   -0.76409E-04   336   0.185E-01    0.411E+00
DAV:  10    -0.238238204365E+03   -0.40286E-04   -0.63527E-04   336   0.171E-01    0.314E+00
DAV:  11    -0.238238251863E+03   -0.47498E-04   -0.52332E-04   336   0.160E-01    0.241E+00
DAV:  12    -0.238238295479E+03   -0.43616E-04   -0.41807E-04   336   0.145E-01    0.186E+00
DAV:  13    -0.238238334037E+03   -0.38558E-04   -0.33889E-04   336   0.131E-01    0.143E+00
DAV:  14    -0.238238365071E+03   -0.31034E-04   -0.26381E-04   336   0.117E-01
   1 F= -.23823837E+03 E0= -.23823837E+03  d E =-.296089E-15
```

```
* Integrated atomic properties
# Integrable properties 1 to 4
# Id   cp   ncp   Name  Z   mult     Volume            Pop             Lap          electrons
  1    1    1      F    9   --   1.22137476E+02  9.79762230E+00 -1.08202141E+00  7.85453757E+00
  2    2    2      F    9   --   1.20630785E+02  9.81512601E+00  6.55791548E+00  7.84593691E+00
  3    3    3      F    9   --   1.18484461E+02  9.73529364E+00 -3.41388607E+00  7.82756367E+00
  4    4    4      F    9   --   1.14505664E+02  9.77576736E+00  3.07411064E+01  7.84114092E+00
  5    5    5      F    9   --   1.07018907E+02  9.82734722E+00 -1.25652025E+00  7.83912365E+00
  6    6    6      F    9   --   1.25936471E+02  9.84244117E+00  5.33972038E+00  7.88518813E+00
  7    7    7      F    9   --   1.23196056E+02  9.82176916E+00  2.07194656E+00  7.83836158E+00
  8    8    8      F    9   --   1.13478670E+02  9.85588988E+00 -2.17447508E+00  7.83828151E+00
  9    9    9      F    9   --   1.17722587E+02  9.84027021E+00  1.28148409E+01  7.86472128E+00
  10   10   10     Cl   17  --   2.46702167E+02  1.78194078E+01 -7.61788824E+00  7.58813632E+00
  11   11   11     Cl   17  --   2.45924590E+02  1.78683715E+01 -1.82711380E+01  7.81727719E+00
  12   12   12     Cl   17  --   2.18374525E+02  1.71030562E+01  4.37097727E+00  7.56458619E+00
  13   13   13     Cl   17  --   2.01258271E+02  1.73037465E+01 -3.71090531E+00  7.55537785E+00
  14   14   14     Cl   17  --   2.15562361E+02  1.69774970E+01  4.29274034E+00  7.57111093E+00
  15   15   15     Cl   17  --   2.23419645E+02  1.70618122E+01  1.40321964E+00  7.58056500E+00
  16   16   16     Cl   17  --   2.42103238E+02  1.72836614E+01  2.88751782E+00  7.80142580E+00
  17   17   17     Cl   17  --   2.10352151E+02  1.71314449E+01  1.14317848E+00  7.56655773E+00
  18   18   18     Cl   17  --   2.17017466E+02  1.87756824E+01 -1.56118698E+01  7.56624932E+00
  19   19   19     Cl   17  --   2.57075833E+02  1.85354177E+01 -1.18817045E+01  7.84385066E+00
  20   20   20     Cl   17  --   2.01374466E+02  1.91393845E+01 -8.50492364E+00  7.56705864E+00
  21   21   21     Cl   17  --   2.58410707E+02  1.72439646E+01 -9.10522266E-01  7.83932745E+00
  22   22   22     Cl   17  --   2.10971113E+02  1.68975020E+01  1.17836823E+00  7.54914098E+00
  23   23   23     Cl   17  --   2.22365480E+02  1.70231464E+01 -5.05390974E-01  7.56332602E+00
  24   24   24     Cl   17  --   2.13893435E+02  1.72803661E+01  1.80249859E+00  7.56440667E+00
  25   25   25     Cl   17  --   2.64164018E+02  1.71953102E+01  4.40335739E+00  7.84814915E+00
  26   26   26     Cl   17  --   2.06138165E+02  1.70146050E+01  1.30996543E+00  7.56247878E+00
  27   27   27     Cl   17  --   2.42676453E+02  1.71123538E+01 -2.17988499E-01  7.79105636E+00
  28   28   28     K    19  --   1.39545433E+02  1.79846126E+01  2.13871398E-01  8.13172099E+00
  29   29   29     K    19  --   1.41548159E+02  1.76113577E+01 -9.19716303E-01  8.13929649E+00
  30   30   30     K    19  --   1.45051077E+02  1.76568717E+01  1.03289132E+00  8.14060804E+00
  31   31   31     K    19  --   1.38236044E+02  1.79370889E+01 -2.38923216E+00  8.14176950E+00
  32   32   32     K    19  --   1.32868400E+02  1.82752332E+01 -1.71758338E+01  8.13069943E+00
  33   33   33     Rb   37  --   1.94476785E+02  4.20987225E+01  6.07893391E+00  8.13535123E+00
  34   34   34     Rb   37  --   2.00916885E+02  3.68976367E+01 -1.15478682E+01  8.12275803E+00
  35   35   35     Rb   37  --   1.82664443E+02  3.50200541E+01 -4.96221077E+00  8.14859056E+00
  36   36   36     Rb   37  --   1.88585840E+02  3.46266954E+01  1.56534269E+01  8.14472452E+00
  37   37   37     Rb   37  --   1.87500894E+02  3.45280577E+01  3.90683306E+00  8.12547451E+00
  38   38   38     Rb   37  --   1.81187984E+02  3.44863556E+01  4.34164078E+00  8.12326200E+00
  39   39   39     Cs   55  --   2.45842743E+02  5.14107664E+01  8.87304714E-01  8.13355625E+00
  40   40   40     Cs   55  --   2.40512103E+02  5.33744220E+01 -9.38894378E+00  8.12238014E+00
  41   41   41     Cs   55  --   2.54311118E+02  1.12969858E+02  4.03954288E+01  8.13935594E+00
  42   42   42     Cs   55  --   2.49232185E+02  5.23304194E+01 -3.91232356E-01  8.12382263E+00
  43   43   43     Cs   55  --   2.53533003E+02  5.08018227E+01  1.92453832E+00  8.11232340E+00
  44   44   44     Au   79  --   1.93105006E+02  7.27986897E+01 -4.55273927E+00  1.87104031E+01
  45   45   45     Au   79  --   1.90008116E+02  7.36952732E+01 -2.14348745E+01  1.87227001E+01
  46   46   46     Au   79  --   2.01005314E+02  7.31233978E+01 -2.94782015E+00  1.87049548E+01
  47   47   47     Au   79  --   2.25205613E+02  7.46625456E+01 -2.12204669E+00  1.87540090E+01
  48   48   48     Au   79  --   1.90309379E+02  7.90415793E+01  3.90477895E-01  1.87355911E+01
  49   49   49     Au   79  --   1.83647220E+02  7.29864440E+01 -1.74234402E+00  1.87318638E+01
  50   50   50     Tl   81  --   2.27403728E+02  7.60035428E+01  3.34393023E+00  1.42546283E+01
  51   51   51     Tl   81  --   1.90401178E+02  9.37272360E+01  7.34494489E+00  1.41933836E+01
  52   52   52     Tl   81  --   2.36958920E+02  8.07142717E+01 -1.37937563E+01  1.42485662E+01
  53   53   53     Tl   81  --   2.25306643E+02  7.41820480E+01 -6.28328272E+00  1.42570222E+01
  54   54   54     Tl   81  --   2.00489216E+02  7.65452509E+01  8.97955991E+00  1.41962538E+01
------------------------------------------------------------------------------------------------
  Sum                            1.05007486E+04  1.87856851E+03 -3.25961480E-12  5.22000006E+02
```

The error bar is the root of the sum of the squares of the two changes in each element's mean. It covers the settings and the choice between these two functionals, and not the choice of how to divide space.

| Element | First run (e) | Lighter settings (e) | HSE06 (e) | ± |
| --- | --- | --- | --- | --- |
| Cs | +0.868 | +0.869 | +0.874 | 0.005 |
| Rb | +0.864 | +0.865 | +0.867 | 0.002 |
| K | +0.860 | +0.860 | +0.863 | 0.004 |
| Tl | +0.741 | +0.744 | +0.770 | 0.026 |
| Au | +0.260 | +0.262 | +0.273 | 0.012 |
| Cl | -0.643 | -0.644 | -0.652 | 0.008 |
| F | -0.835 | -0.836 | -0.848 | 0.013 |

Hirshfeld's rule divides space otherwise. It shares the density at each point among the atoms in proportion to their free, neutral densities, and usually gives smaller charges. Here it was applied to the smooth valence density of the first run.

```
* Integrated atomic properties
# Integrable properties 1 to 4
# Id   cp   ncp   Name  Z   mult     Volume            Pop             Lap          electrons
  1    1    1      F    9   --   7.59703521E+01  9.41874247E+00 -1.79231214E+00  7.39711287E+00
  2    2    2      F    9   --   7.43494173E+01  9.43069733E+00 -1.83454627E+00  7.37879529E+00
  3    3    3      F    9   --   7.44801385E+01  9.33926453E+00 -1.82800752E+00  7.35071734E+00
  4    4    4      F    9   --   7.31880063E+01  9.36989438E+00 -1.81084278E+00  7.38119268E+00
  5    5    5      F    9   --   7.05000241E+01  9.38661646E+00 -1.87412823E+00  7.36987449E+00
  6    6    6      F    9   --   7.86558527E+01  9.40868327E+00 -1.72564573E+00  7.44306728E+00
  7    7    7      F    9   --   7.39734513E+01  9.38897489E+00 -1.78852283E+00  7.38106910E+00
  8    8    8      F    9   --   7.39524110E+01  9.44204798E+00 -1.74673579E+00  7.38754749E+00
  9    9    9      F    9   --   7.40369694E+01  9.37967387E+00 -1.81144083E+00  7.39997415E+00
  10   10   10     Cl   17  --   1.74551277E+02  1.74611179E+01 -8.18085940E-01  7.14591228E+00
  11   11   11     Cl   17  --   1.73825233E+02  1.73585163E+01 -1.22517026E+00  7.29749063E+00
  12   12   12     Cl   17  --   1.62877960E+02  1.72020936E+01 -8.70464627E-01  7.11127386E+00
  13   13   13     Cl   17  --   1.57230750E+02  1.69724729E+01 -7.30413547E-01  7.14168002E+00
  14   14   14     Cl   17  --   1.64151726E+02  1.68366884E+01 -7.57102061E-01  7.14316491E+00
  15   15   15     Cl   17  --   1.63732686E+02  1.68805598E+01 -8.72980354E-01  7.11965798E+00
  16   16   16     Cl   17  --   1.70014204E+02  1.70142760E+01 -1.22533018E+00  7.27200119E+00
  17   17   17     Cl   17  --   1.60806039E+02  1.69685848E+01 -8.08393762E-01  7.12969711E+00
  18   18   18     Cl   17  --   1.62978841E+02  1.67369681E+01 -7.87086747E-01  7.12601265E+00
  19   19   19     Cl   17  --   1.76573261E+02  1.69450579E+01 -1.24830858E+00  7.30837551E+00
  20   20   20     Cl   17  --   1.61064222E+02  1.69821255E+01 -7.49625944E-01  7.16025730E+00
  21   21   21     Cl   17  --   1.77408403E+02  1.69114170E+01 -1.19364567E+00  7.31843028E+00
  22   22   22     Cl   17  --   1.64114437E+02  1.71921771E+01 -7.73961970E-01  7.12097923E+00
  23   23   23     Cl   17  --   1.66877282E+02  1.69633724E+01 -7.39684992E-01  7.15635572E+00
  24   24   24     Cl   17  --   1.60592374E+02  1.72139437E+01 -8.53465159E-01  7.11938121E+00
  25   25   25     Cl   17  --   1.76240161E+02  1.69479566E+01 -1.30231135E+00  7.29089369E+00
  26   26   26     Cl   17  --   1.60314678E+02  1.85253235E+01 -8.06418755E-01  7.14128544E+00
  27   27   27     Cl   17  --   1.67654526E+02  1.69316101E+01 -1.25381460E+00  7.24252381E+00
  28   28   28     K    19  --   2.28767477E+02  1.83633636E+01  1.91139476E+00  8.77166816E+00
  29   29   29     K    19  --   2.37045786E+02  1.84810581E+01  1.77111618E+00  8.76476807E+00
  30   30   30     K    19  --   2.42125771E+02  1.82283508E+01  1.67083338E+00  8.76773195E+00
  31   31   31     K    19  --   2.20020859E+02  1.91616809E+01  1.73111148E+00  8.76299654E+00
  32   32   32     K    19  --   2.04089106E+02  1.86693852E+01  2.11273163E+00  8.74583755E+00
  33   33   33     Rb   37  --   2.91070914E+02  3.52883603E+01  1.60421049E+00  8.75725219E+00
  34   34   34     Rb   37  --   2.91783886E+02  3.53026822E+01  1.75046607E+00  8.70700696E+00
  35   35   35     Rb   37  --   2.67993086E+02  3.53872974E+01  1.83723330E+00  8.77810296E+00
  36   36   36     Rb   37  --   2.78803453E+02  3.58543417E+01  1.82838070E+00  8.77904598E+00
  37   37   37     Rb   37  --   2.63837799E+02  3.52465282E+01  1.77883935E+00  8.69555364E+00
  38   38   38     Rb   37  --   2.55242819E+02  3.54551845E+01  2.05518262E+00  8.73509974E+00
  39   39   39     Cs   55  --   3.38656593E+02  5.28835619E+01  2.02617304E+00  8.79045613E+00
  40   40   40     Cs   55  --   3.12584427E+02  5.30943658E+01  2.00588068E+00  8.71275213E+00
  41   41   41     Cs   55  --   3.37610859E+02  5.33356234E+01  1.73417720E+00  8.74882744E+00
  42   42   42     Cs   55  --   3.29991953E+02  5.26620958E+01  2.06932166E+00  8.74128640E+00
  43   43   43     Cs   55  --   3.31478299E+02  5.76510319E+01  2.14365461E+00  8.71395909E+00
  44   44   44     Au   79  --   1.89361919E+02  7.37924243E+01 -4.81337298E-01  1.88276935E+01
  45   45   45     Au   79  --   1.86282539E+02  7.92810125E+01 -5.50245447E-01  1.88051957E+01
  46   46   46     Au   79  --   1.94407819E+02  7.65176347E+01 -5.84436725E-01  1.87917990E+01
  47   47   47     Au   79  --   2.02385471E+02  7.67185153E+01 -7.90814893E-01  1.87808985E+01
  48   48   48     Au   79  --   1.83748981E+02  7.51535161E+01 -6.00074620E-01  1.87997457E+01
  49   49   49     Au   79  --   1.78863824E+02  7.50406352E+01 -5.81724646E-01  1.88038663E+01
  50   50   50     Tl   81  --   2.61038732E+02  7.84735599E+01  1.23144534E+00  1.46882639E+01
  51   51   51     Tl   81  --   2.31420702E+02  7.79129540E+01  1.74235792E+00  1.47075890E+01
  52   52   52     Tl   81  --   2.60248294E+02  7.76216655E+01  1.25090899E+00  1.46393184E+01
  53   53   53     Tl   81  --   2.67681992E+02  7.78473787E+01  1.16138979E+00  1.46990602E+01
  54   54   54     Tl   81  --   2.44090546E+02  7.93538104E+01  1.40027105E+00  1.46495013E+01
------------------------------------------------------------------------------------------------
  Sum                            1.05007486E+04  1.81538688E+03  1.52859059E-10  5.22000000E+02
```

critic2 took 52.9 s, reading the grids included, with 16 threads (AMD EPYC).

| Element | Valence | Mean N | Hirshfeld charge (e) | Bader charge (e) |
| --- | --- | --- | --- | --- |
| Cs | 9 | 8.741 | +0.259 | +0.868 |
| Rb | 9 | 8.742 | +0.258 | +0.864 |
| K | 9 | 8.763 | +0.237 | +0.860 |
| Tl | 15 | 14.677 | +0.323 | +0.741 |
| Au | 19 | 18.802 | +0.198 | +0.260 |
| Cl | 7 | 7.186 | -0.186 | -0.643 |
| F | 7 | 7.388 | -0.388 | -0.835 |

The nominal charges are oxidation states that were assumed with the composition, and not calculated, so they need not be this structure's. Against them the mean Bader charges are Cs +0.87 for +1 (87%), Rb +0.86 for +1 (86%), K +0.86 for +1 (86%), Tl +0.74 for +1 (74%), Au +0.26 for +1 (26%), Cl -0.64 for -1 (64%) and F -0.83 for -1 (83%).

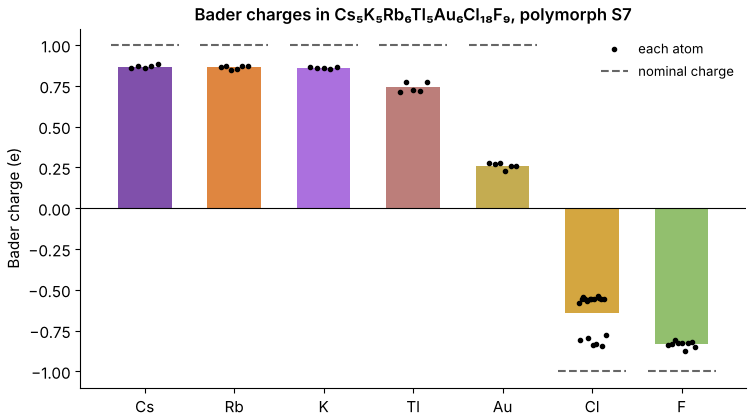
The Bader charge of each atom (dots) and each element's mean (bars), with the assumed nominal charges (dashed).

Neighbours are pairs with no third atom in the sphere that they span, and within 1.2 times either atom's nearest distance, with each distance scaled by the two covalent radii. A contact with under a fifth of the density of the densest one between the same elements is left out, as is one whose line dips twice. Along each pair's straight line the density of all electrons was interpolated, and its least value found. That lies close to the bond critical point of an unbent bond. It is low where closed shells touch, and higher where electrons are shared. Its place divides the distance into two radii.

| Pair | Distance (Å) | In the cell | Least density (e/Å³) | First radius (Å) | Second radius (Å) |
| --- | --- | --- | --- | --- | --- |
| Au4–Cl9 | 2.269 | 1 | 0.741 | 1.13 | 1.13 |
| Au4–Cl13 | 2.270 | 1 | 0.743 | 1.14 | 1.14 |
| Au5–Cl14 | 2.282 | 1 | 0.724 | 1.14 | 1.14 |
| Au3–Cl5 | 2.283 | 1 | 0.720 | 1.14 | 1.14 |
| Au6–Cl17 | 2.289 | 1 | 0.713 | 1.14 | 1.14 |
| Au3–Cl6 | 2.291 | 1 | 0.707 | 1.15 | 1.15 |
| Au1–Cl1 | 2.292 | 1 | 0.705 | 1.15 | 1.15 |
| Au2–Cl8 | 2.295 | 1 | 0.702 | 1.15 | 1.15 |
| Au5–Cl4 | 2.295 | 1 | 0.702 | 1.15 | 1.15 |
| Au1–Cl11 | 2.297 | 1 | 0.703 | 1.15 | 1.15 |
| Au2–Cl3 | 2.303 | 1 | 0.691 | 1.15 | 1.15 |
| Au6–Cl15 | 2.306 | 1 | 0.685 | 1.15 | 1.15 |
| Tl4–F8 | 2.315 | 1 | 0.384 | 1.25 | 1.06 |
| Tl1–F3 | 2.328 | 1 | 0.373 | 1.26 | 1.07 |
| Tl2–F4 | 2.355 | 1 | 0.352 | 1.27 | 1.08 |
| Tl3–F5 | 2.376 | 1 | 0.334 | 1.28 | 1.09 |
| Tl3–F2 | 2.381 | 1 | 0.329 | 1.29 | 1.10 |
| Tl2–F7 | 2.383 | 1 | 0.328 | 1.29 | 1.10 |
| Tl5–F1 | 2.431 | 1 | 0.295 | 1.31 | 1.12 |
| Au1–Au6 | 2.922 | 1 | 0.250 | 1.46 | 1.46 |
| Tl3–Cl7 | 2.958 | 1 | 0.186 | 1.45 | 1.51 |
| Tl4–Cl18 | 2.995 | 1 | 0.173 | 1.50 | 1.50 |
| Tl4–Cl2 | 3.071 | 1 | 0.151 | 1.50 | 1.57 |
| K1–F7 | 2.487 | 1 | 0.175 | 1.29 | 1.19 |
| K5–F7 | 2.520 | 1 | 0.164 | 1.31 | 1.21 |
| K3–F2 | 2.526 | 1 | 0.158 | 1.31 | 1.21 |
| K5–F3 | 2.533 | 1 | 0.156 | 1.32 | 1.22 |
| K2–F4 | 2.536 | 1 | 0.155 | 1.32 | 1.22 |
| K2–F7 | 2.536 | 1 | 0.155 | 1.32 | 1.22 |
| K1–F5 | 2.560 | 1 | 0.146 | 1.33 | 1.23 |
| K5–F9 | 2.569 | 1 | 0.149 | 1.34 | 1.23 |
| K4–F9 | 2.604 | 1 | 0.135 | 1.35 | 1.25 |
| K5–F5 | 2.609 | 1 | 0.133 | 1.36 | 1.25 |
| K4–F6 | 2.649 | 1 | 0.124 | 1.38 | 1.27 |
| Tl1–Au2 | 3.091 | 1 | 0.186 | 1.51 | 1.58 |
| Tl1–Au6 | 3.160 | 1 | 0.164 | 1.55 | 1.61 |
| Tl5–Au5 | 3.160 | 1 | 0.161 | 1.58 | 1.58 |
| Tl2–Au5 | 3.210 | 1 | 0.149 | 1.57 | 1.64 |
| Tl2–Au2 | 3.321 | 1 | 0.127 | 1.66 | 1.66 |
| Tl2–Au3 | 3.746 | 1 | 0.055 | 1.87 | 1.87 |
| Rb4–F8 | 2.618 | 1 | 0.168 | 1.41 | 1.20 |
| Rb3–F8 | 2.639 | 1 | 0.161 | 1.43 | 1.21 |
| Rb2–F6 | 2.651 | 1 | 0.158 | 1.41 | 1.25 |
| Rb5–F5 | 2.667 | 1 | 0.152 | 1.44 | 1.23 |
| Rb6–F1 | 2.686 | 1 | 0.145 | 1.45 | 1.24 |
| Rb5–F9 | 2.751 | 1 | 0.127 | 1.46 | 1.29 |
| Rb6–F9 | 2.772 | 1 | 0.121 | 1.47 | 1.30 |
| Rb6–F6 | 2.782 | 1 | 0.118 | 1.47 | 1.31 |
| Rb2–F2 | 2.784 | 1 | 0.118 | 1.50 | 1.28 |
| Rb6–F3 | 3.179 | 1 | 0.050 | 1.68 | 1.49 |
| Cs4–F6 | 2.785 | 1 | 0.162 | 1.53 | 1.25 |
| Cs4–F4 | 2.806 | 1 | 0.152 | 1.57 | 1.23 |
| Cs5–F4 | 2.828 | 1 | 0.145 | 1.58 | 1.24 |
| Cs1–F1 | 2.854 | 1 | 0.139 | 1.60 | 1.26 |
| Cs2–F2 | 2.866 | 1 | 0.136 | 1.60 | 1.26 |
| Cs5–F1 | 2.904 | 1 | 0.125 | 1.63 | 1.28 |
| Cs5–F3 | 3.126 | 1 | 0.077 | 1.75 | 1.38 |
| Cs2–F5 | 3.135 | 1 | 0.078 | 1.72 | 1.41 |
| Cs2–F6 | 3.275 | 1 | 0.062 | 1.80 | 1.47 |
| K3–Cl12 | 2.982 | 1 | 0.115 | 1.40 | 1.58 |
| K4–Cl12 | 3.064 | 1 | 0.096 | 1.44 | 1.62 |
| K4–Cl10 | 3.099 | 1 | 0.090 | 1.46 | 1.64 |
| K1–Cl4 | 3.101 | 1 | 0.082 | 1.46 | 1.64 |
| K2–Cl16 | 3.110 | 1 | 0.087 | 1.46 | 1.65 |
| K2–Cl10 | 3.114 | 1 | 0.087 | 1.46 | 1.65 |
| K2–Cl18 | 3.117 | 1 | 0.085 | 1.46 | 1.65 |
| K1–Cl7 | 3.144 | 1 | 0.082 | 1.48 | 1.67 |
| K3–Cl16 | 3.160 | 1 | 0.080 | 1.49 | 1.67 |
| K3–Cl1 | 3.179 | 1 | 0.074 | 1.49 | 1.68 |
| K4–Cl16 | 3.187 | 1 | 0.075 | 1.50 | 1.69 |
| K5–Cl18 | 3.195 | 1 | 0.074 | 1.50 | 1.69 |
| K1–Cl17 | 3.214 | 1 | 0.066 | 1.51 | 1.70 |
| K4–Cl8 | 3.218 | 1 | 0.069 | 1.51 | 1.71 |
| K2–Cl9 | 3.233 | 1 | 0.066 | 1.52 | 1.71 |
| K3–Cl9 | 3.269 | 1 | 0.062 | 1.54 | 1.73 |
| K3–Cl6 | 3.334 | 1 | 0.049 | 1.57 | 1.77 |
| Tl1–Tl2 | 3.538 | 1 | 0.076 | 1.73 | 1.80 |
| Rb4–Cl12 | 3.142 | 1 | 0.107 | 1.54 | 1.60 |
| Rb4–Cl4 | 3.173 | 1 | 0.097 | 1.55 | 1.62 |
| Rb5–Cl16 | 3.199 | 1 | 0.097 | 1.57 | 1.63 |
| Rb1–Cl10 | 3.202 | 1 | 0.096 | 1.57 | 1.63 |
| Rb3–Cl16 | 3.202 | 1 | 0.096 | 1.57 | 1.63 |
| Rb3–Cl2 | 3.242 | 1 | 0.087 | 1.59 | 1.65 |
| Rb4–Cl17 | 3.242 | 1 | 0.084 | 1.59 | 1.65 |
| Rb1–Cl2 | 3.251 | 1 | 0.087 | 1.59 | 1.66 |
| Rb5–Cl15 | 3.251 | 1 | 0.075 | 1.63 | 1.63 |
| Rb1–Cl14 | 3.253 | 1 | 0.081 | 1.59 | 1.66 |
| Rb2–Cl8 | 3.267 | 1 | 0.081 | 1.60 | 1.67 |
| Rb2–Cl10 | 3.276 | 1 | 0.082 | 1.61 | 1.67 |
| Rb6–Cl7 | 3.299 | 1 | 0.076 | 1.62 | 1.68 |
| Rb4–Cl5 | 3.308 | 1 | 0.076 | 1.62 | 1.69 |
| Rb1–Cl18 | 3.315 | 1 | 0.075 | 1.62 | 1.69 |
| Rb5–Cl2 | 3.321 | 1 | 0.075 | 1.63 | 1.69 |
| Rb1–Cl1 | 3.369 | 1 | 0.066 | 1.65 | 1.72 |
| Rb1–Cl15 | 3.372 | 1 | 0.065 | 1.65 | 1.72 |
| Rb2–Cl1 | 3.445 | 1 | 0.051 | 1.69 | 1.76 |
| Rb3–Cl6 | 3.457 | 1 | 0.057 | 1.69 | 1.76 |
| Rb5–Cl3 | 3.479 | 1 | 0.046 | 1.70 | 1.77 |
| Rb3–Cl4 | 3.499 | 1 | 0.054 | 1.68 | 1.82 |
| Rb3–Cl13 | 3.501 | 1 | 0.052 | 1.72 | 1.79 |
| Rb2–Cl7 | 3.539 | 1 | 0.049 | 1.70 | 1.84 |
| Rb6–Cl15 | 3.560 | 1 | 0.047 | 1.74 | 1.82 |
| Rb4–Cl13 | 3.566 | 1 | 0.042 | 1.75 | 1.82 |
| Rb6–Cl13 | 3.682 | 1 | 0.035 | 1.80 | 1.88 |
| Cs1–Cl7 | 3.336 | 1 | 0.100 | 1.70 | 1.63 |
| Cs3–Cl12 | 3.373 | 1 | 0.094 | 1.72 | 1.65 |
| Cs1–Cl14 | 3.386 | 1 | 0.089 | 1.73 | 1.66 |
| Cs3–Cl17 | 3.415 | 1 | 0.083 | 1.74 | 1.67 |
| Cs3–Cl10 | 3.422 | 1 | 0.087 | 1.75 | 1.68 |
| Cs4–Cl14 | 3.435 | 1 | 0.081 | 1.75 | 1.68 |
| Cs2–Cl6 | 3.459 | 1 | 0.077 | 1.76 | 1.69 |
| Cs2–Cl7 | 3.466 | 1 | 0.079 | 1.77 | 1.70 |
| Cs2–Cl17 | 3.473 | 1 | 0.077 | 1.77 | 1.70 |
| Cs3–Cl2 | 3.505 | 1 | 0.074 | 1.79 | 1.72 |
| Cs5–Cl18 | 3.514 | 1 | 0.071 | 1.79 | 1.72 |
| Cs1–Cl5 | 3.525 | 1 | 0.067 | 1.80 | 1.73 |
| Cs1–Cl8 | 3.529 | 1 | 0.063 | 1.80 | 1.73 |
| Cs5–Cl6 | 3.530 | 1 | 0.067 | 1.80 | 1.73 |
| Cs3–Cl9 | 3.545 | 1 | 0.059 | 1.84 | 1.70 |
| Cs3–Cl3 | 3.559 | 1 | 0.064 | 1.82 | 1.74 |
| Cs4–Cl16 | 3.568 | 1 | 0.065 | 1.82 | 1.75 |
| Cs1–Cl11 | 3.571 | 1 | 0.063 | 1.82 | 1.75 |
| Cs4–Cl11 | 3.589 | 1 | 0.061 | 1.83 | 1.76 |
| Cs2–Cl11 | 3.592 | 1 | 0.060 | 1.83 | 1.76 |
| Cs2–Cl2 | 3.607 | 1 | 0.060 | 1.84 | 1.77 |
| Cs4–Cl15 | 3.615 | 1 | 0.057 | 1.84 | 1.77 |
| Cs3–Cl11 | 3.647 | 1 | 0.055 | 1.86 | 1.79 |
| Cs5–Cl13 | 3.670 | 1 | 0.052 | 1.87 | 1.80 |
| Cs1–Cl9 | 3.681 | 1 | 0.051 | 1.88 | 1.80 |
| Cs5–Cl1 | 3.737 | 1 | 0.046 | 1.91 | 1.83 |
| Cs4–Cl6 | 3.882 | 1 | 0.035 | 1.98 | 1.90 |
| Rb3–Au5 | 3.379 | 1 | 0.079 | 1.62 | 1.76 |
| Rb6–Au6 | 3.439 | 1 | 0.073 | 1.65 | 1.79 |
| Rb3–Au3 | 3.527 | 1 | 0.060 | 1.69 | 1.83 |
| Rb3–Au4 | 3.693 | 1 | 0.045 | 1.77 | 1.92 |
| K1–Au4 | 3.468 | 1 | 0.050 | 1.60 | 1.87 |
| K3–Au4 | 3.733 | 1 | 0.035 | 1.68 | 2.05 |
| Cs1–Au1 | 3.766 | 1 | 0.055 | 1.88 | 1.88 |
| Cs5–Au4 | 3.835 | 1 | 0.049 | 1.92 | 1.92 |
| Cs1–Au4 | 3.936 | 1 | 0.040 | 1.97 | 1.97 |
| Cs2–Au6 | 3.941 | 1 | 0.042 | 1.97 | 1.97 |
| Cs4–Au3 | 3.959 | 1 | 0.037 | 1.98 | 1.98 |
| Cs3–Au2 | 4.013 | 1 | 0.035 | 1.97 | 2.05 |
| Cs3–Au1 | 4.020 | 1 | 0.035 | 2.01 | 2.01 |
| Cs5–Au3 | 4.069 | 1 | 0.033 | 1.99 | 2.08 |
| Cs4–Au6 | 4.260 | 1 | 0.025 | 2.09 | 2.17 |
| K5–Tl5 | 3.587 | 1 | 0.037 | 1.65 | 1.94 |
| Rb4–Tl3 | 3.715 | 1 | 0.045 | 1.75 | 1.97 |
| Rb4–Tl1 | 3.982 | 1 | 0.026 | 1.87 | 2.11 |
| Cs1–Tl4 | 4.109 | 1 | 0.031 | 2.05 | 2.05 |
| Cs3–Tl4 | 4.266 | 1 | 0.022 | 2.13 | 2.13 |
| Cs2–Cs4 | 4.130 | 1 | 0.025 | 2.06 | 2.06 |
| Cs2–Rb2 | 3.841 | 1 | 0.029 | 2.00 | 1.84 |
| Cs2–Rb5 | 4.057 | 1 | 0.020 | 2.11 | 1.95 |
| Cs3–Rb1 | 4.158 | 1 | 0.017 | 2.16 | 2.00 |
| Cs5–Rb1 | 4.484 | 1 | 0.010 | 2.33 | 2.15 |
| K5–Rb5 | 3.648 | 1 | 0.026 | 1.75 | 1.90 |
| K4–Rb6 | 3.719 | 1 | 0.022 | 1.79 | 1.93 |
| K3–Rb5 | 4.090 | 1 | 0.011 | 1.96 | 2.13 |
| K3–Rb3 | 4.223 | 1 | 0.012 | 2.03 | 2.20 |
| Cs5–K5 | 3.840 | 1 | 0.022 | 2.07 | 1.77 |
| Cs2–K1 | 3.890 | 1 | 0.021 | 2.10 | 1.79 |
| Cs3–K2 | 4.382 | 1 | 0.011 | 2.37 | 2.02 |
| Cs3–K4 | 4.529 | 1 | 0.015 | 2.45 | 2.08 |
| Rb3–Rb5 | 4.500 | 1 | 0.014 | 2.25 | 2.25 |

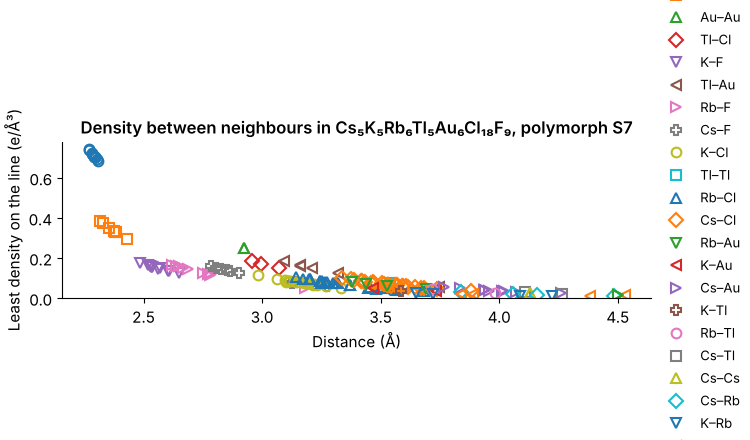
The least electron density on the straight line between each pair of neighbours, against their distance.

This is the density in e/Å³ along the densest contact of each pair of elements, against the share of the way from the first atom to the second.

| Share | Au–Cl, 2.27 Å | Tl–F, 2.31 Å | Au–Au, 2.92 Å | Tl–Cl, 2.96 Å | K–F, 2.49 Å | Tl–Au, 3.09 Å | Rb–F, 2.62 Å | Cs–F, 2.78 Å | K–Cl, 2.98 Å | Tl–Tl, 3.54 Å | Rb–Cl, 3.14 Å | Cs–Cl, 3.34 Å | Rb–Au, 3.38 Å | K–Au, 3.47 Å | Cs–Au, 3.77 Å | K–Tl, 3.59 Å | Rb–Tl, 3.72 Å | Cs–Tl, 4.11 Å | Cs–Cs, 4.13 Å | Cs–Rb, 3.84 Å | K–Rb, 3.65 Å | Cs–K, 3.84 Å | Rb–Rb, 4.50 Å |
| --- | --- | --- | --- | --- | --- | --- | --- | --- | --- | --- | --- | --- | --- | --- | --- | --- | --- | --- | --- | --- | --- | --- | --- |
| 0.15 | 46.5 | 41.2 | 18.2 | 18.9 | 5.64 | 16.8 | 14.5 | 23.3 | 4.3 | 11.3 | 6.13 | 11 | 4.64 | 3.63 | 6.12 | 3.46 | 3.47 | 4.06 | 3.97 | 5.58 | 3.37 | 5.58 | 2.21 |
| 0.20 | 16.6 | 17 | 7.71 | 7.84 | 3.83 | 6.61 | 4.15 | 6.55 | 2.85 | 3.79 | 2.58 | 2.9 | 2.2 | 1.96 | 1.9 | 1.76 | 1.75 | 1.48 | 1.45 | 1.8 | 1.66 | 1.81 | 0.944 |
| 0.25 | 8.19 | 8.53 | 3.34 | 3.12 | 2.59 | 2.54 | 2.35 | 2.46 | 1.52 | 1.33 | 1.48 | 1.41 | 1.19 | 0.858 | 0.991 | 0.735 | 0.844 | 0.753 | 0.73 | 0.932 | 0.674 | 0.938 | 0.346 |
| 0.30 | 4.01 | 4.11 | 1.52 | 1.31 | 1.51 | 1.07 | 1.46 | 1.38 | 0.729 | 0.537 | 0.779 | 0.804 | 0.582 | 0.35 | 0.515 | 0.288 | 0.371 | 0.356 | 0.341 | 0.469 | 0.258 | 0.474 | 0.121 |
| 0.35 | 2.03 | 2.01 | 0.758 | 0.611 | 0.818 | 0.518 | 0.859 | 0.855 | 0.34 | 0.247 | 0.389 | 0.44 | 0.274 | 0.145 | 0.253 | 0.116 | 0.16 | 0.16 | 0.151 | 0.221 | 0.101 | 0.225 | 0.0454 |
| 0.40 | 1.17 | 1.04 | 0.429 | 0.325 | 0.437 | 0.293 | 0.486 | 0.52 | 0.174 | 0.13 | 0.199 | 0.236 | 0.136 | 0.0696 | 0.124 | 0.0545 | 0.0746 | 0.0723 | 0.0664 | 0.102 | 0.0452 | 0.103 | 0.0221 |
| 0.45 | 0.826 | 0.604 | 0.29 | 0.212 | 0.249 | 0.204 | 0.279 | 0.313 | 0.118 | 0.0855 | 0.121 | 0.135 | 0.0852 | 0.0497 | 0.0693 | 0.0375 | 0.0474 | 0.0386 | 0.0332 | 0.05 | 0.0279 | 0.0488 | 0.0154 |
| 0.50 | 0.743 | 0.42 | 0.25 | 0.186 | 0.179 | 0.187 | 0.185 | 0.201 | 0.125 | 0.0762 | 0.108 | 0.101 | 0.0817 | 0.0582 | 0.0549 | 0.0413 | 0.0491 | 0.0312 | 0.0249 | 0.031 | 0.0267 | 0.0268 | 0.014 |
| 0.55 | 0.807 | 0.386 | 0.285 | 0.222 | 0.19 | 0.226 | 0.171 | 0.162 | 0.179 | 0.0954 | 0.143 | 0.114 | 0.115 | 0.0923 | 0.0674 | 0.0633 | 0.0733 | 0.0409 | 0.0336 | 0.0315 | 0.0384 | 0.0218 | 0.0154 |
| 0.60 | 0.979 | 0.475 | 0.419 | 0.322 | 0.279 | 0.338 | 0.23 | 0.191 | 0.29 | 0.151 | 0.23 | 0.175 | 0.198 | 0.166 | 0.112 | 0.115 | 0.128 | 0.0715 | 0.0671 | 0.0547 | 0.0753 | 0.032 | 0.0223 |
| 0.65 | 1.24 | 0.726 | 0.746 | 0.515 | 0.482 | 0.596 | 0.388 | 0.306 | 0.49 | 0.276 | 0.398 | 0.308 | 0.374 | 0.321 | 0.214 | 0.231 | 0.24 | 0.139 | 0.152 | 0.125 | 0.17 | 0.0728 | 0.0462 |
| 0.70 | 1.58 | 1.26 | 1.51 | 0.839 | 0.915 | 1.19 | 0.739 | 0.576 | 0.82 | 0.57 | 0.693 | 0.56 | 0.785 | 0.683 | 0.454 | 0.509 | 0.488 | 0.293 | 0.342 | 0.306 | 0.398 | 0.194 | 0.123 |
| 0.75 | 1.92 | 2.3 | 3.34 | 1.32 | 1.8 | 2.65 | 1.5 | 1.2 | 1.3 | 1.35 | 1.16 | 0.992 | 1.82 | 1.6 | 1.09 | 1.26 | 1.12 | 0.685 | 0.733 | 0.732 | 0.897 | 0.536 | 0.35 |
| 0.80 | 2.66 | 4.26 | 7.73 | 1.85 | 3.58 | 6.35 | 3.09 | 2.57 | 1.85 | 3.77 | 1.74 | 1.6 | 4.61 | 4.16 | 2.97 | 3.57 | 3.07 | 1.93 | 1.46 | 1.59 | 1.83 | 1.41 | 0.949 |
| 0.85 | 8.34 | 7.61 | 18.2 | 2.84 | 6.89 | 15.4 | 6.23 | 5.47 | 2.8 | 11.3 | 2.49 | 2.26 | 12 | 11.2 | 8.71 | 10.8 | 9.6 | 6.66 | 3.98 | 3.19 | 3.65 | 3.1 | 2.21 |

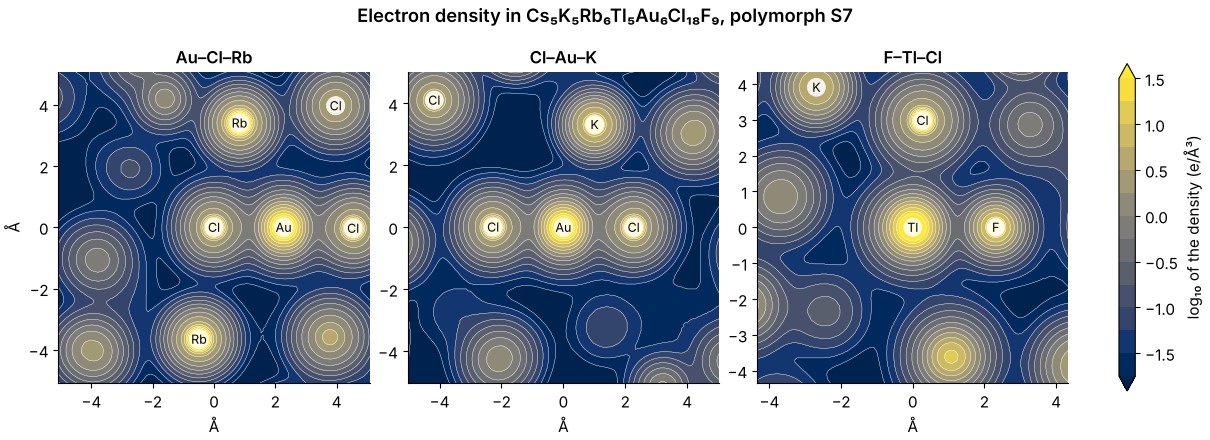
The density of all electrons in planes through Au–Cl–Rb, Cl–Au–K and F–Tl–Cl, with contours a quarter of a decade apart. Atoms within 0.35 Å of a plane are labelled.

The electron localisation function, ELF, is near 1 where electrons pair, 0.5 in a uniform gas, and near 0 between closed shells. It was found from the smooth valence orbitals on a grid of 72×80×80 points, so it is only qualitative near a nucleus, and means nothing inside the cores. These are its values along the same lines.

| Share | Au–Cl | Tl–F | Au–Au | Tl–Cl | K–F | Tl–Au | Rb–F | Cs–F | K–Cl | Tl–Tl | Rb–Cl | Cs–Cl | Rb–Au | K–Au | Cs–Au | K–Tl | Rb–Tl | Cs–Tl | Cs–Cs | Cs–Rb | K–Rb | Cs–K | Rb–Rb |
| --- | --- | --- | --- | --- | --- | --- | --- | --- | --- | --- | --- | --- | --- | --- | --- | --- | --- | --- | --- | --- | --- | --- | --- |
| 0.25 | 0.57 | 0.15 | 0.54 | 0.21 | 0.87 | 0.24 | 0.89 | 0.87 | 0.86 | 0.34 | 0.89 | 0.90 | 0.89 | 0.84 | 0.90 | 0.82 | 0.87 | 0.90 | 0.89 | 0.91 | 0.81 | 0.91 | 0.76 |
| 0.30 | 0.46 | 0.16 | 0.46 | 0.33 | 0.86 | 0.36 | 0.89 | 0.89 | 0.78 | 0.37 | 0.84 | 0.89 | 0.82 | 0.69 | 0.86 | 0.62 | 0.77 | 0.84 | 0.83 | 0.87 | 0.59 | 0.87 | 0.41 |
| 0.35 | 0.33 | 0.25 | 0.38 | 0.34 | 0.78 | 0.36 | 0.84 | 0.87 | 0.48 | 0.28 | 0.67 | 0.81 | 0.60 | 0.30 | 0.73 | 0.23 | 0.46 | 0.68 | 0.67 | 0.75 | 0.20 | 0.78 | 0.07 |
| 0.40 | 0.23 | 0.30 | 0.29 | 0.23 | 0.50 | 0.25 | 0.67 | 0.78 | 0.13 | 0.15 | 0.28 | 0.55 | 0.19 | 0.04 | 0.36 | 0.03 | 0.10 | 0.26 | 0.27 | 0.47 | 0.03 | 0.53 | 0.01 |
| 0.45 | 0.21 | 0.24 | 0.20 | 0.13 | 0.15 | 0.17 | 0.30 | 0.52 | 0.04 | 0.08 | 0.06 | 0.16 | 0.04 | 0.02 | 0.07 | 0.01 | 0.03 | 0.04 | 0.03 | 0.07 | 0.01 | 0.15 | 0.01 |
| 0.50 | 0.34 | 0.14 | 0.16 | 0.13 | 0.04 | 0.16 | 0.07 | 0.16 | 0.10 | 0.06 | 0.06 | 0.06 | 0.05 | 0.06 | 0.03 | 0.03 | 0.05 | 0.02 | 0.01 | 0.01 | 0.01 | 0.02 | 0.01 |
| 0.55 | 0.57 | 0.13 | 0.19 | 0.30 | 0.07 | 0.23 | 0.05 | 0.06 | 0.38 | 0.14 | 0.23 | 0.11 | 0.16 | 0.19 | 0.08 | 0.10 | 0.26 | 0.09 | 0.03 | 0.01 | 0.02 | 0.01 | 0.01 |
| 0.60 | 0.76 | 0.28 | 0.27 | 0.59 | 0.26 | 0.32 | 0.17 | 0.11 | 0.71 | 0.28 | 0.61 | 0.43 | 0.30 | 0.31 | 0.20 | 0.24 | 0.50 | 0.35 | 0.26 | 0.07 | 0.14 | 0.02 | 0.01 |
| 0.65 | 0.82 | 0.55 | 0.36 | 0.79 | 0.59 | 0.38 | 0.48 | 0.35 | 0.83 | 0.36 | 0.80 | 0.74 | 0.38 | 0.36 | 0.31 | 0.33 | 0.50 | 0.48 | 0.67 | 0.43 | 0.51 | 0.17 | 0.07 |
| 0.70 | 0.81 | 0.76 | 0.46 | 0.85 | 0.77 | 0.45 | 0.73 | 0.65 | 0.87 | 0.41 | 0.86 | 0.85 | 0.43 | 0.41 | 0.37 | 0.40 | 0.49 | 0.45 | 0.83 | 0.74 | 0.78 | 0.57 | 0.42 |
| 0.75 | 0.76 | 0.82 | 0.54 | 0.87 | 0.83 | 0.52 | 0.82 | 0.80 | 0.88 | 0.35 | 0.88 | 0.88 | 0.50 | 0.49 | 0.45 | 0.35 | 0.43 | 0.45 | 0.89 | 0.87 | 0.88 | 0.80 | 0.76 |

| Pair | Mean ELF where the density is least |
| --- | --- |
| Au–Cl | 0.33 |
| Tl–F | 0.11 |
| Au–Au | 0.16 |
| Tl–Cl | 0.12 |
| K–F | 0.04 |
| Tl–Au | 0.12 |
| Rb–F | 0.04 |
| Cs–F | 0.04 |
| K–Cl | 0.03 |
| Tl–Tl | 0.06 |
| Rb–Cl | 0.03 |
| Cs–Cl | 0.04 |
| Rb–Au | 0.03 |
| K–Au | 0.02 |
| Cs–Au | 0.02 |
| K–Tl | 0.01 |
| Rb–Tl | 0.02 |
| Cs–Tl | 0.02 |
| Cs–Cs | 0.01 |
| Cs–Rb | 0.01 |
| K–Rb | 0.01 |
| Cs–K | 0.01 |
| Rb–Rb | 0.01 |

Its maxima above 0.6 that lie over 0.45 Å from every nucleus mark bonding pairs, lone pairs, or the closed outer shell of an anion or a cation. One this close to a heavy atom can lie inside its core. In a void with almost no density the function is unreliable. Those over 0.5 Å beyond the nearest atom's covalent radius aren't listed. This is the highest beside each site.

| Nearest site | ELF | Fractional position | Distance (Å) | Next nearest | Its distance (Å) |
| --- | --- | --- | --- | --- | --- |
| Cs4 | 0.92 | 0.611 0.812 0.062 | 0.91 | F6 | 2.35 |
| Cs5 | 0.91 | 0.597 0.250 0.775 | 0.90 | F1 | 2.65 |
| Cs1 | 0.91 | 0.736 0.600 0.675 | 0.87 | F1 | 2.45 |
| Cs2 | 0.91 | 0.042 0.600 0.225 | 0.90 | F2 | 2.47 |
| Cs3 | 0.91 | 0.250 0.175 0.225 | 0.88 | Cl12 | 2.97 |
| Cl9 | 0.91 | 0.028 0.325 0.888 | 0.75 | Au4 | 2.56 |
| Cl5 | 0.91 | 0.778 0.825 0.662 | 0.79 | Au3 | 2.59 |
| Cl17 | 0.91 | 0.042 0.250 0.312 | 0.80 | Cs3 | 2.63 |
| Cl4 | 0.91 | 0.250 0.988 0.550 | 0.77 | Au5 | 2.62 |
| Cl8 | 0.91 | 0.625 0.800 0.550 | 0.79 | Au2 | 2.62 |
| Cl13 | 0.91 | 0.861 0.150 0.675 | 0.80 | Au4 | 2.60 |
| Cl6 | 0.91 | 0.847 0.950 0.975 | 0.79 | Au3 | 2.67 |
| Cl14 | 0.90 | 0.569 0.625 0.938 | 0.75 | Au5 | 2.65 |
| Cl3 | 0.90 | 0.347 0.275 0.412 | 0.80 | Au2 | 2.62 |
| Cl11 | 0.90 | 0.875 0.550 0.950 | 0.78 | Au1 | 2.60 |
| Cl15 | 0.90 | 0.569 0.450 0.175 | 0.76 | Rb1 | 2.65 |
| Cl1 | 0.90 | 0.764 0.138 0.175 | 0.78 | Au1 | 2.65 |
| Rb2 | 0.90 | 0.694 0.862 0.288 | 0.77 | F6 | 2.25 |
| Rb6 | 0.90 | 0.653 0.550 0.462 | 0.78 | F6 | 2.46 |
| Rb5 | 0.90 | 0.333 0.550 0.312 | 0.76 | F5 | 2.25 |
| Rb4 | 0.90 | 0.111 0.900 0.538 | 0.75 | F8 | 2.22 |
| Rb3 | 0.90 | 0.222 0.800 0.875 | 0.75 | F8 | 2.49 |
| Rb1 | 0.90 | 0.458 0.438 0.038 | 0.74 | Cl14 | 2.74 |
| Cl18 | 0.88 | 0.403 0.425 0.838 | 0.78 | Rb1 | 2.66 |
| Cl2 | 0.88 | 0.153 0.525 0.088 | 0.81 | Cs2 | 2.94 |
| Cl7 | 0.88 | 0.861 0.562 0.538 | 0.77 | Cs1 | 2.72 |
| Cl12 | 0.88 | 0.181 0.950 0.375 | 0.78 | Rb4 | 2.47 |
| K1 | 0.88 | 0.153 0.325 0.575 | 0.70 | F7 | 2.26 |
| Cl16 | 0.88 | 0.319 0.938 0.000 | 0.77 | K2 | 2.35 |
| K2 | 0.88 | 0.389 0.162 0.862 | 0.68 | F4 | 2.20 |
| Cl10 | 0.88 | 0.556 0.038 0.162 | 0.80 | Rb2 | 2.49 |
| K5 | 0.88 | 0.403 0.388 0.512 | 0.70 | F5 | 2.36 |
| K3 | 0.88 | 0.097 0.925 0.150 | 0.69 | F2 | 2.31 |
| K4 | 0.88 | 0.458 0.775 0.262 | 0.67 | F9 | 2.36 |
| F3 | 0.84 | 0.653 0.200 0.612 | 0.54 | Tl1 | 2.49 |
| F7 | 0.84 | 0.319 0.212 0.638 | 0.54 | K1 | 2.04 |
| F4 | 0.84 | 0.611 0.975 0.888 | 0.56 | Cs4 | 2.44 |
| F2 | 0.84 | 0.986 0.838 0.250 | 0.56 | K3 | 2.17 |
| F5 | 0.84 | 0.236 0.500 0.412 | 0.54 | Rb5 | 2.24 |
| F8 | 0.84 | 0.222 0.712 0.750 | 0.57 | Tl4 | 2.40 |
| F1 | 0.84 | 0.611 0.475 0.712 | 0.54 | Tl5 | 2.52 |
| F9 | 0.84 | 0.403 0.650 0.388 | 0.56 | K4 | 2.21 |
| F6 | 0.84 | 0.708 0.675 0.312 | 0.56 | Rb6 | 2.47 |

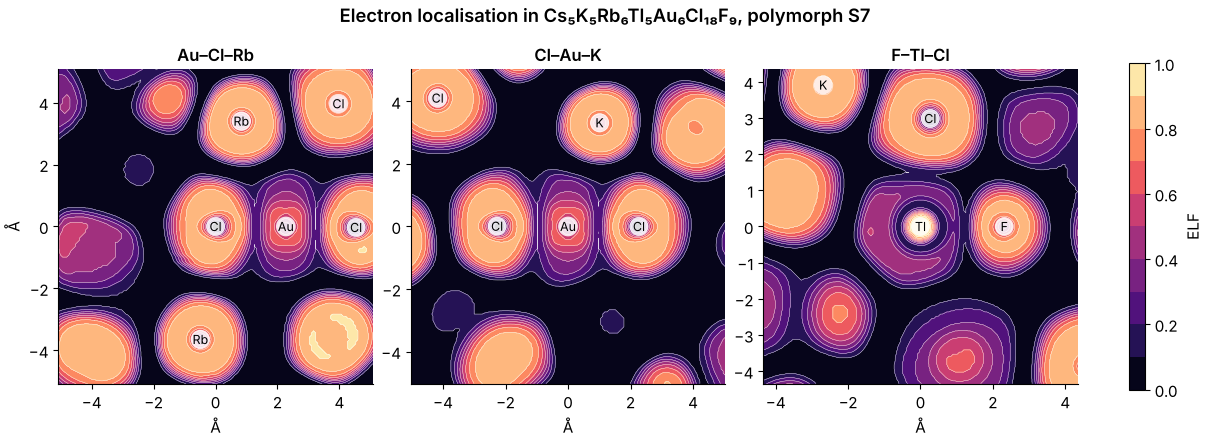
The electron localisation function of the valence electrons in planes through Au–Cl–Rb, Cl–Au–K and F–Tl–Cl. Atoms within 0.35 Å of a plane are labelled, and values inside their cores mean nothing. Any specks or ragged edges where the density is low are numerical noise.

VASP averages an electron's electrostatic energy in the smooth density over a small sphere round each nucleus. Between atoms of one element, a lower energy tends to bind the core electrons more tightly. It isn't a core level, which also feels exchange and correlation, and the true shape of the atom's own shells inside its sphere. So calculated core levels can split by more or less. These are VASP's values in eV, with the atoms in order of atomic number.

```
 average (electrostatic) potential at core
       1-118.7620       2-119.2786       3-119.5347       4-118.9816       5-119.3221
       6-118.3485       7-119.0230       8-119.0015       9-118.7459      10-152.4801
      11-150.9848      12-152.3095      13-152.0774      14-152.4895      15-152.4208
      16-150.8951      17-152.2529      18-152.5932      19-150.6342      20-152.2631
      21-150.5626      22-152.4510      23-152.2028      24-152.4915      25-150.8927
      26-152.5135      27-151.0264      28 -83.7766      29 -83.3646      30 -84.0434
      31 -83.5114      32 -83.4270      33 -58.9464      34 -58.7348      35 -58.7556
      36 -58.7725      37 -58.7482      38 -58.2682      39 -75.8765      40 -76.0258
      41 -76.2124      42 -75.6951      43 -75.7858      44 -97.5755      45 -97.5467
      46 -97.5325      47 -97.8798      48 -97.5300      49 -97.9097      50 -57.1695
      51 -56.2708      52 -56.4414      53 -56.3999      54 -56.2302
```

| Site | Energy at the core (eV) | Below the element's mean (eV) | Madelung potential of the Bader charges (V) | Of the nominal charges (V) |
| --- | --- | --- | --- | --- |
| Cs1 | -75.876 | -0.04 | -5.92 | -6.89 |
| Cs2 | -76.026 | +0.11 | -6.67 | -8.61 |
| Cs3 | -76.212 | +0.29 | -5.72 | -7.32 |
| Cs4 | -75.695 | -0.22 | -6.59 | -7.72 |
| Cs5 | -75.786 | -0.13 | -6.97 | -8.11 |
| K1 | -83.777 | +0.15 | -7.81 | -9.81 |
| K2 | -83.365 | -0.26 | -7.97 | -9.63 |
| K3 | -84.043 | +0.42 | -6.79 | -8.35 |
| K4 | -83.511 | -0.11 | -7.74 | -9.49 |
| K5 | -83.427 | -0.20 | -8.56 | -10.43 |
| Rb1 | -58.946 | +0.24 | -6.45 | -8.21 |
| Rb2 | -58.735 | +0.03 | -6.92 | -8.66 |
| Rb3 | -58.756 | +0.05 | -6.24 | -6.78 |
| Rb4 | -58.773 | +0.07 | -5.88 | -7.16 |
| Rb5 | -58.748 | +0.04 | -7.46 | -9.73 |
| Rb6 | -58.268 | -0.44 | -7.71 | -9.01 |
| Tl1 | -57.169 | +0.67 | -4.68 | -5.56 |
| Tl2 | -56.271 | -0.23 | -6.88 | -7.51 |
| Tl3 | -56.441 | -0.06 | -6.40 | -8.74 |
| Tl4 | -56.400 | -0.10 | -5.83 | -7.90 |
| Tl5 | -56.230 | -0.27 | -7.07 | -8.50 |
| Au1 | -97.576 | -0.09 | -2.81 | -7.42 |
| Au2 | -97.547 | -0.12 | -2.80 | -7.75 |
| Au3 | -97.532 | -0.13 | -3.06 | -8.08 |
| Au4 | -97.880 | +0.22 | -2.15 | -7.42 |
| Au5 | -97.530 | -0.13 | -2.78 | -7.47 |
| Au6 | -97.910 | +0.25 | -2.30 | -6.84 |
| Cl1 | -152.480 | +0.62 | +4.87 | +8.72 |
| Cl2 | -150.985 | -0.88 | +5.76 | +6.44 |
| Cl3 | -152.310 | +0.45 | +3.68 | +6.85 |
| Cl4 | -152.077 | +0.21 | +3.85 | +8.05 |
| Cl5 | -152.489 | +0.63 | +5.11 | +9.56 |
| Cl6 | -152.421 | +0.56 | +4.25 | +7.74 |
| Cl7 | -150.895 | -0.97 | +5.51 | +6.66 |
| Cl8 | -152.253 | +0.39 | +4.20 | +8.30 |
| Cl9 | -152.593 | +0.73 | +4.91 | +9.31 |
| Cl10 | -150.634 | -1.23 | +5.99 | +6.76 |
| Cl11 | -152.263 | +0.40 | +4.52 | +8.68 |
| Cl12 | -150.563 | -1.30 | +6.10 | +7.14 |
| Cl13 | -152.451 | +0.59 | +4.12 | +8.45 |
| Cl14 | -152.203 | +0.34 | +4.15 | +8.34 |
| Cl15 | -152.492 | +0.63 | +4.30 | +8.11 |
| Cl16 | -150.893 | -0.97 | +6.45 | +7.44 |
| Cl17 | -152.513 | +0.65 | +4.54 | +8.12 |
| Cl18 | -151.026 | -0.84 | +5.42 | +6.72 |
| F1 | -118.762 | -0.24 | +6.78 | +8.02 |
| F2 | -119.279 | +0.28 | +7.16 | +7.91 |
| F3 | -119.535 | +0.53 | +6.97 | +8.95 |
| F4 | -118.982 | -0.02 | +6.85 | +8.55 |
| F5 | -119.322 | +0.32 | +6.91 | +7.55 |
| F6 | -118.349 | -0.65 | +7.49 | +8.09 |
| F7 | -119.023 | +0.02 | +7.04 | +8.49 |
| F8 | -119.001 | 0.00 | +7.47 | +9.80 |
| F9 | -118.746 | -0.25 | +7.30 | +8.17 |

The Madelung potentials are Ewald sums over point charges at the other nuclei. A higher one binds electrons more tightly, but it leaves out the atom's own charge and the shapes of its neighbours, so it need not follow small shifts. Their energy, E = ½ Σ qV, is -2.17 eV per atom with the Bader charges and -4.04 with the nominal ones.

## Thermal expansion and heat capacity of polymorph S7

The phonons here are calculated in the learned interatomic potential that was used for the structure search.

A harmonic crystal doesn't expand. A real one does because its frequencies change with strain, so that straining it can lower the phonons' free energy at the cost of some elastic energy. Two routes are taken. The first expands to first order about the static structure, which gives every direction. The second finds the least of the free energy over several volumes, which also gives the bulk modulus against temperature, but it keeps the static shape of the cell at each volume. Neither includes the change of frequency that the phonons' own amplitudes bring.

### Polymorph S7

The structure (P1, 54 atoms) was taken from DFT and relaxed again in the learned potential, since phonons need a structure at rest in the forces that are used. Its volume went from 28.816 to 29.215 Å³ per atom, a change of 1.4%, and the furthest that an atom moved within the cell was 0.183 Å. The conventional cell is then a = 11.873, b = 12.520 and c = 13.069 Å, with α = 61.9°, β = 88.1° and γ = 69.0°.

The force constants come from moving each of the 54 atoms of the primitive cell by ±0.02 Å along three axes, in a supercell of 1512 atoms whose shortest repeat is 36.5 Å. On a mesh of 6×8×6 wave vectors, which avoids Γ, the frequencies reach 10.83 THz and average 3.61 THz. The lowest is 0.08 THz, so none is imaginary.

The mesh's modes are spread as follows, per atom of the crystal. Each mode is divided among the elements by their shares of its kinetic energy.

| Frequency (THz) | All | F | Cl | K | Rb | Cs | Au | Tl |
| --- | --- | --- | --- | --- | --- | --- | --- | --- |
| 0.00 to 0.36 | 0.0207 | 0.0007 | 0.0034 | 0.0007 | 0.0024 | 0.0024 | 0.0065 | 0.0047 |
| 0.36 to 0.72 | 0.1465 | 0.0042 | 0.0240 | 0.0038 | 0.0146 | 0.0201 | 0.0463 | 0.0336 |
| 0.72 to 1.08 | 0.2661 | 0.0071 | 0.0357 | 0.0059 | 0.0231 | 0.0372 | 0.0795 | 0.0776 |
| 1.08 to 1.44 | 0.2888 | 0.0086 | 0.0334 | 0.0077 | 0.0325 | 0.0616 | 0.0733 | 0.0717 |
| 1.44 to 1.81 | 0.2501 | 0.0093 | 0.0319 | 0.0121 | 0.0569 | 0.0580 | 0.0422 | 0.0398 |
| 1.81 to 2.17 | 0.1860 | 0.0087 | 0.0406 | 0.0136 | 0.0507 | 0.0373 | 0.0192 | 0.0160 |
| 2.17 to 2.53 | 0.1965 | 0.0115 | 0.0673 | 0.0176 | 0.0509 | 0.0242 | 0.0164 | 0.0087 |
| 2.53 to 2.89 | 0.1380 | 0.0107 | 0.0620 | 0.0182 | 0.0286 | 0.0100 | 0.0038 | 0.0046 |
| 2.89 to 3.25 | 0.1412 | 0.0114 | 0.0746 | 0.0242 | 0.0166 | 0.0091 | 0.0025 | 0.0029 |
| 3.25 to 3.61 | 0.1515 | 0.0123 | 0.0864 | 0.0270 | 0.0142 | 0.0048 | 0.0043 | 0.0026 |
| 3.61 to 3.97 | 0.1817 | 0.0104 | 0.1257 | 0.0230 | 0.0095 | 0.0044 | 0.0066 | 0.0021 |
| 3.97 to 4.33 | 0.1811 | 0.0163 | 0.1124 | 0.0342 | 0.0090 | 0.0035 | 0.0040 | 0.0016 |
| 4.33 to 4.69 | 0.1172 | 0.0341 | 0.0518 | 0.0175 | 0.0107 | 0.0013 | 0.0005 | 0.0013 |
| 4.69 to 5.05 | 0.0828 | 0.0251 | 0.0345 | 0.0172 | 0.0039 | 0.0010 | 0.0003 | 0.0008 |
| 5.05 to 5.42 | 0.0745 | 0.0321 | 0.0149 | 0.0231 | 0.0025 | 0.0008 | 0.0001 | 0.0011 |
| 5.42 to 5.78 | 0.0252 | 0.0205 | 0.0012 | 0.0018 | 0.0009 | 0.0006 | 0.0000 | 0.0002 |
| 5.78 to 6.14 | 0.0399 | 0.0300 | 0.0013 | 0.0066 | 0.0011 | 0.0005 | 0.0000 | 0.0003 |
| 6.14 to 6.50 | 0.0494 | 0.0393 | 0.0012 | 0.0049 | 0.0033 | 0.0002 | 0.0000 | 0.0004 |
| 6.50 to 6.86 | 0.0386 | 0.0335 | 0.0007 | 0.0027 | 0.0007 | 0.0005 | 0.0000 | 0.0005 |
| 6.86 to 7.22 | 0.0534 | 0.0454 | 0.0011 | 0.0048 | 0.0007 | 0.0002 | 0.0000 | 0.0012 |
| 7.22 to 7.58 | 0.0415 | 0.0340 | 0.0007 | 0.0053 | 0.0004 | 0.0001 | 0.0000 | 0.0010 |
| 7.58 to 7.94 | 0.0147 | 0.0114 | 0.0003 | 0.0026 | 0.0001 | 0.0000 | 0.0000 | 0.0003 |
| 7.94 to 8.30 | 0.0185 | 0.0161 | 0.0003 | 0.0010 | 0.0000 | 0.0000 | 0.0000 | 0.0010 |
| 8.30 to 8.67 | 0.0370 | 0.0324 | 0.0011 | 0.0018 | 0.0001 | 0.0000 | 0.0001 | 0.0015 |
| 9.03 to 9.39 | 0.0185 | 0.0157 | 0.0014 | 0.0004 | 0.0000 | 0.0000 | 0.0001 | 0.0009 |
| 9.39 to 9.75 | 0.0741 | 0.0172 | 0.0555 | 0.0001 | 0.0001 | 0.0000 | 0.0002 | 0.0011 |
| 9.75 to 10.11 | 0.0370 | 0.0012 | 0.0356 | 0.0001 | 0.0000 | 0.0000 | 0.0001 | 0.0001 |
| 10.11 to 10.47 | 0.0741 | 0.0007 | 0.0596 | 0.0000 | 0.0000 | 0.0000 | 0.0137 | 0.0000 |
| 10.47 to 10.83 | 0.0556 | 0.0004 | 0.0415 | 0.0000 | 0.0000 | 0.0000 | 0.0135 | 0.0000 |

#### Heat capacity and entropy

With x = hν/kT, a mode adds k·x²eˣ/(eˣ − 1)² to the heat capacity, k[x/(eˣ − 1) − ln(1 − e⁻ˣ)] to the entropy, and hν/2 + kT ln(1 − e⁻ˣ) to the free energy. These are averaged over the mesh, and given per atom. The mean square frequency is 20.39 THz², which corresponds to a Debye temperature of (h/k)·√(5⟨ν²⟩/3) = 280 K.

| T (K) | Free energy (meV) | Energy (meV) | Entropy (k) | Cv (k) | Cv (J/(g K)) |
| --- | --- | --- | --- | --- | --- |
| 0 | 22.38 | 22.38 | 0.0000 | 0.0000 | 0.0000 |
| 30 | 21.74 | 23.50 | 0.6820 | 1.0047 | 0.1029 |
| 40 | 21.01 | 24.51 | 1.0149 | 1.3145 | 0.1346 |
| 50 | 19.99 | 25.75 | 1.3363 | 1.5672 | 0.1604 |
| 75 | 16.31 | 29.65 | 2.0635 | 2.0127 | 0.2061 |
| 100 | 11.18 | 34.31 | 2.6836 | 2.2917 | 0.2346 |
| 125 | 4.81 | 39.45 | 3.2161 | 2.4750 | 0.2534 |
| 150 | −2.63 | 44.93 | 3.6790 | 2.5997 | 0.2661 |
| 200 | −20.20 | 56.49 | 4.4498 | 2.7496 | 0.2815 |
| 250 | −40.76 | 68.53 | 5.0729 | 2.8307 | 0.2898 |
| 300 | −63.77 | 80.83 | 5.5936 | 2.8786 | 0.2947 |
| 350 | −88.86 | 93.31 | 6.0398 | 2.9090 | 0.2978 |
| 400 | −115.74 | 105.89 | 6.4296 | 2.9293 | 0.2999 |
| 450 | −144.20 | 118.54 | 6.7755 | 2.9436 | 0.3014 |
| 500 | −174.07 | 131.25 | 7.0862 | 2.9539 | 0.3024 |
| 600 | −237.53 | 156.77 | 7.6261 | 2.9676 | 0.3038 |
| 700 | −305.27 | 182.38 | 8.0843 | 2.9760 | 0.3047 |
| 800 | −376.69 | 208.05 | 8.4820 | 2.9815 | 0.3052 |
| 900 | −451.33 | 233.76 | 8.8334 | 2.9852 | 0.3056 |
| 1000 | −528.83 | 259.50 | 9.1481 | 2.9880 | 0.3059 |

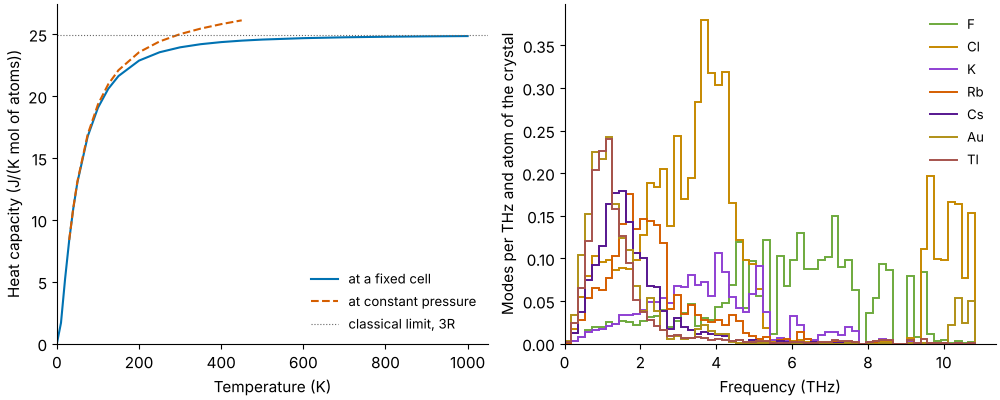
The lattice's heat capacity in S7 (left), and the density of the phonons from which it comes, divided among the elements by their shares of each mode's kinetic energy (right). The curve at constant pressure ends before the strain from warming passes 1.7% in the mean or 3% in one direction.

#### Stiffness

The cell was strained by ±0.6% in each of the six Voigt directions, with shears as engineering strains, and its atoms were relaxed each time. x, y and z are the Cartesian axes in which the conventional cell's unit vectors are a = (1.000, 0.000, 0.000), b = (0.359, 0.933, 0.000), c = (0.033, 0.492, 0.870). Stresses are in GPa, and positive in tension.

| Strain | xx | yy | zz | yz | xz | xy | Energy (meV/atom) | Largest shift (Å) |
| --- | --- | --- | --- | --- | --- | --- | --- | --- |
| +xx | 0.110 | 0.056 | 0.048 | −0.007 | −0.002 | 0.003 | 0.062 | 0.038 |
| −xx | −0.119 | −0.061 | −0.053 | 0.006 | 0.003 | −0.002 | 0.065 | 0.030 |
| +yy | 0.057 | 0.114 | 0.063 | −0.015 | −0.005 | 0.013 | 0.064 | 0.027 |
| −yy | −0.059 | −0.115 | −0.065 | 0.018 | 0.006 | −0.013 | 0.064 | 0.028 |
| +zz | 0.048 | 0.062 | 0.109 | −0.011 | −0.002 | 0.006 | 0.061 | 0.047 |
| −zz | −0.051 | −0.065 | −0.113 | 0.012 | 0.003 | −0.006 | 0.061 | 0.041 |
| +yz | −0.007 | −0.017 | −0.012 | 0.034 | 0.006 | −0.002 | 0.020 | 0.022 |
| −yz | 0.007 | 0.016 | 0.011 | −0.035 | −0.005 | 0.002 | 0.019 | 0.022 |
| +xz | −0.002 | −0.005 | −0.002 | 0.005 | 0.028 | −0.006 | 0.017 | 0.021 |
| −xz | 0.003 | 0.006 | 0.002 | −0.005 | −0.027 | 0.006 | 0.016 | 0.023 |
| +xy | 0.002 | 0.012 | 0.005 | −0.002 | −0.006 | 0.038 | 0.022 | 0.015 |
| −xy | −0.003 | −0.013 | −0.006 | 0.002 | 0.007 | −0.037 | 0.022 | 0.016 |

Each column of the stiffness is the difference between two such stresses over 0.012. So C₁₁ = (0.110 − (−0.119))/0.012 = 19.1 GPa. Making the matrix symmetric and giving it the relaxed structure's symmetry changes no entry by more than 0.1 GPa.

| C (GPa) | xx | yy | zz | yz | xz | xy |
| --- | --- | --- | --- | --- | --- | --- |
| xx | 19.1 | 9.7 | 8.3 | −1.1 | −0.5 | 0.4 |
| yy | 9.7 | 19.1 | 10.6 | −2.8 | −0.9 | 2.1 |
| zz | 8.3 | 10.6 | 18.4 | −1.9 | −0.4 | 0.9 |
| yz | −1.1 | −2.8 | −1.9 | 5.8 | 0.9 | −0.4 |
| xz | −0.5 | −0.9 | −0.4 | 0.9 | 4.5 | −1.0 |
| xy | 0.4 | 2.1 | 0.9 | −0.4 | −1.0 | 6.2 |

Its least eigenvalue is 3.7 GPa, so it resists every strain. Its inverse is the compliance S, and one over the sum of S's upper left nine entries is the static bulk modulus under even pressure, 11.8 GPa.

#### Grüneisen parameters

The force constants were calculated again in each of the twelve strained cells. A mode with eigenvector e and angular frequency ω then has γᵢ = −⟨e|∂D/∂εᵢ|e⟩/(2ω²) = −∂ln ω/∂εᵢ, where D is the dynamical matrix, and its volume parameter is the mean of γ along x, y and z. The optical modes at Γ are these. Modes within 0.005 THz share their mean. No separate long-range electric term is added to the phonons, so the splitting of longitudinal from transverse optical modes is missing at Γ and rough near it.

| Mode | THz | Mostly | γ xx | γ yy | γ zz | γ volume |
| --- | --- | --- | --- | --- | --- | --- |
| 4 | 0.46 | Au 40% | −1.19 | 2.29 | −1.17 | −0.02 |
| 5 | 0.51 | Au 41% | 1.91 | 3.96 | 0.10 | 1.99 |
| 6 | 0.56 | Au 55% | 2.82 | 2.08 | 1.79 | 2.23 |
| 7 | 0.68 | Tl 36% | 1.71 | 1.03 | 2.64 | 1.79 |
| 8 | 0.68 | Cs 26% | 6.36 | 2.87 | 2.81 | 4.01 |
| 9 | 0.74 | Tl 32% | 3.08 | 0.38 | 2.26 | 1.90 |
| 10 | 0.78 | Tl 31% | 3.50 | 3.36 | 1.85 | 2.90 |
| 11 | 0.81 | Au 31% | 0.84 | 1.34 | 2.49 | 1.55 |
| 12 | 0.81 | Au 26% | 0.84 | 1.34 | 2.49 | 1.55 |
| 13 | 0.83 | Tl 44% | 2.27 | 1.87 | 2.71 | 2.28 |
| 14 | 0.86 | Au 43% | 1.70 | 2.25 | 2.04 | 2.00 |
| 15 | 0.87 | Tl 40% | 1.76 | 2.29 | 2.07 | 2.04 |
| 16 | 0.90 | Au 40% | 1.64 | 1.46 | 1.35 | 1.49 |
| 17 | 0.92 | Tl 42% | 1.14 | 1.64 | 1.79 | 1.52 |
| 18 | 0.94 | Tl 31% | 1.43 | 0.79 | 1.75 | 1.32 |
| 19 | 0.94 | Tl 43% | 0.71 | 0.40 | 2.17 | 1.10 |
| 20 | 0.98 | Au 28% | 0.03 | 1.26 | 2.31 | 1.20 |
| 21 | 0.99 | Au 34% | 1.72 | 0.85 | 2.30 | 1.62 |
| 22 | 1.03 | Tl 37% | 1.39 | 0.70 | 1.96 | 1.35 |
| 23 | 1.04 | Au 33% | 1.42 | 1.65 | 2.13 | 1.73 |
| 24 | 1.05 | Au 37% | 1.33 | 1.28 | 2.15 | 1.59 |
| 25 | 1.08 | Tl 28% | 0.69 | 1.03 | 0.86 | 0.86 |
| 26 | 1.10 | Au 36% | 1.97 | 0.97 | 0.98 | 1.31 |
| 27 | 1.17 | Tl 35% | 1.68 | 1.66 | 2.14 | 1.83 |
| 28 | 1.17 | Tl 32% | 1.72 | 1.52 | 1.05 | 1.43 |
| 29 | 1.22 | Au 56% | 1.04 | 1.27 | 1.23 | 1.18 |
| 30 | 1.23 | Tl 32% | 1.26 | 1.27 | 1.52 | 1.35 |
| 31 | 1.24 | Au 39% | 1.61 | 2.00 | 1.73 | 1.78 |
| 32 | 1.26 | Tl 29% | 1.56 | 1.43 | 0.83 | 1.27 |
| 33 | 1.29 | Tl 27% | 1.50 | 1.32 | 1.84 | 1.55 |
| 34 | 1.30 | Tl 28% | 1.07 | 1.42 | 0.96 | 1.15 |
| 35 | 1.36 | Au 34% | 1.18 | 1.15 | 1.11 | 1.15 |
| 36 | 1.40 | Au 21% | 1.94 | 2.07 | 1.36 | 1.79 |
| 37 | 1.40 | Cs 22% | 1.25 | 1.76 | 1.37 | 1.46 |
| 38 | 1.42 | Cs 26% | 1.79 | 1.13 | 1.29 | 1.40 |
| 39 | 1.44 | Au 25% | 1.47 | 1.08 | 1.49 | 1.35 |
| 40 | 1.46 | Cs 31% | 1.41 | 0.97 | 1.12 | 1.17 |
| 41 | 1.47 | Cs 30% | 1.61 | 1.29 | 1.34 | 1.41 |
| 42 | 1.51 | Cs 39% | 1.92 | 1.55 | 1.83 | 1.77 |
| 43 | 1.52 | Au 26% | 1.29 | 1.12 | 1.01 | 1.14 |
| 44 | 1.55 | Rb 19% | 1.60 | 1.17 | 0.62 | 1.13 |
| 45 | 1.58 | Tl 23% | 1.00 | 1.38 | 1.27 | 1.22 |
| 46 | 1.60 | Cs 36% | 1.22 | 1.85 | 2.03 | 1.70 |
| 47 | 1.62 | Tl 22% | 1.16 | 1.96 | 1.79 | 1.64 |
| 48 | 1.63 | Au 31% | 1.24 | 1.79 | 1.79 | 1.61 |
| 49 | 1.68 | Rb 43% | 1.40 | 1.54 | 1.36 | 1.43 |
| 50 | 1.70 | Rb 39% | 1.83 | 1.57 | 1.54 | 1.65 |
| 51 | 1.75 | Rb 22% | 1.12 | 1.17 | 0.84 | 1.04 |
| 52 | 1.78 | Rb 32% | 0.70 | 1.26 | 1.37 | 1.11 |
| 53 | 1.79 | Cs 31% | 2.10 | 1.68 | 1.25 | 1.68 |
| 54 | 1.83 | Rb 38% | 0.69 | 1.40 | 1.65 | 1.25 |
| 55 | 1.87 | Cs 37% | 0.53 | 0.70 | 0.75 | 0.66 |
| 56 | 1.91 | Au 36% | 1.22 | 1.99 | 2.59 | 1.93 |
| 57 | 1.97 | Rb 29% | 1.31 | 1.80 | 0.68 | 1.26 |
| 58 | 1.99 | Cl 35% | 1.37 | 1.10 | 0.91 | 1.12 |
| 59 | 2.04 | Cs 27% | 0.94 | 1.07 | 0.81 | 0.94 |
| 60 | 2.07 | Rb 34% | 1.34 | 1.80 | 1.15 | 1.43 |
| 61 | 2.09 | Cs 41% | 1.20 | 1.48 | 1.97 | 1.55 |
| 62 | 2.14 | Rb 39% | 0.87 | 1.01 | 0.82 | 0.90 |
| 63 | 2.16 | Cl 40% | 0.93 | 1.04 | 0.64 | 0.87 |
| 64 | 2.19 | Cl 36% | 1.10 | 1.09 | 1.08 | 1.09 |
| 65 | 2.24 | Rb 40% | 0.82 | 1.11 | 0.86 | 0.93 |
| 66 | 2.26 | Rb 30% | 1.26 | 1.60 | 1.03 | 1.29 |
| 67 | 2.29 | Cl 49% | 1.51 | 1.79 | 1.77 | 1.69 |
| 68 | 2.32 | Rb 41% | 1.92 | 1.19 | 1.57 | 1.56 |
| 69 | 2.35 | Cl 39% | 1.22 | 0.98 | 0.46 | 0.89 |
| 70 | 2.37 | Cl 57% | 1.79 | 1.35 | 2.11 | 1.75 |
| 71 | 2.44 | Cl 37% | 1.77 | 1.07 | 1.38 | 1.41 |
| 72 | 2.45 | Rb 33% | 1.11 | 1.06 | 0.84 | 1.01 |
| 73 | 2.50 | Cl 27% | 0.72 | 1.14 | 1.13 | 1.00 |
| 74 | 2.56 | Rb 38% | 0.85 | 1.07 | 1.34 | 1.09 |
| 75 | 2.60 | Cl 61% | 1.35 | 1.26 | 1.32 | 1.31 |
| 76 | 2.61 | Cl 45% | 1.56 | 1.55 | 1.32 | 1.48 |
| 77 | 2.66 | Cl 48% | 1.79 | 1.47 | 0.87 | 1.38 |
| 78 | 2.68 | Rb 26% | 1.24 | 1.71 | 1.97 | 1.64 |
| 79 | 2.77 | Cl 36% | 0.53 | 0.73 | 0.83 | 0.70 |
| 80 | 2.82 | Cl 52% | 1.82 | 1.54 | 1.24 | 1.53 |
| 81 | 2.88 | Cl 65% | 1.99 | 1.46 | 0.32 | 1.26 |
| 82 | 2.95 | Cl 41% | 0.83 | 0.90 | 1.16 | 0.96 |
| 83 | 2.98 | Cl 68% | 1.08 | 0.83 | 1.94 | 1.29 |
| 84 | 3.02 | Cl 66% | 1.76 | 1.30 | 1.32 | 1.46 |
| 85 | 3.06 | Cl 34% | 0.83 | 1.12 | 1.16 | 1.03 |
| 86 | 3.11 | Cl 58% | 1.35 | 0.96 | 1.13 | 1.15 |
| 87 | 3.14 | Cl 48% | 1.14 | 1.23 | 1.13 | 1.17 |
| 88 | 3.23 | Cl 67% | 1.09 | 1.50 | 1.83 | 1.47 |
| 89 | 3.30 | Cl 49% | 1.29 | 1.25 | 1.05 | 1.20 |
| 90 | 3.31 | Cl 41% | 1.16 | 1.06 | 1.09 | 1.10 |
| 91 | 3.33 | Cl 41% | 1.00 | 0.69 | 0.46 | 0.72 |
| 92 | 3.40 | Cl 55% | 1.35 | 0.73 | 0.45 | 0.84 |
| 93 | 3.41 | Cl 55% | 1.21 | 1.31 | 0.82 | 1.11 |
| 94 | 3.45 | Cl 63% | 0.97 | 0.68 | 0.88 | 0.84 |
| 95 | 3.50 | Cl 62% | 1.56 | 1.30 | 0.68 | 1.18 |
| 96 | 3.56 | Cl 61% | 1.19 | 1.27 | 1.21 | 1.22 |
| 97 | 3.61 | Cl 66% | 1.22 | 1.03 | 1.05 | 1.10 |
| 98 | 3.64 | Cl 68% | 0.83 | 1.32 | 1.03 | 1.06 |
| 99 | 3.65 | Cl 80% | 1.02 | 0.90 | 1.60 | 1.17 |
| 100 | 3.70 | Cl 72% | 0.76 | 0.86 | 1.05 | 0.89 |
| 101 | 3.74 | Cl 66% | 0.93 | 0.64 | 0.78 | 0.78 |
| 102 | 3.75 | Cl 77% | 1.56 | 1.33 | 0.96 | 1.29 |
| 103 | 3.82 | Cl 67% | 1.26 | 1.43 | 1.06 | 1.25 |
| 104 | 3.87 | Cl 69% | 1.40 | 1.59 | 1.26 | 1.42 |
| 105 | 3.89 | Cl 64% | 1.08 | 1.18 | 1.03 | 1.09 |
| 106 | 3.92 | Cl 62% | 1.08 | 1.40 | 1.28 | 1.26 |
| 107 | 3.93 | Cl 74% | 1.30 | 1.35 | 1.09 | 1.25 |
| 108 | 4.02 | Cl 72% | 1.21 | 1.47 | 1.11 | 1.26 |
| 109 | 4.06 | Cl 63% | 1.24 | 1.40 | 1.22 | 1.29 |
| 110 | 4.08 | Cl 60% | 1.13 | 0.86 | 0.82 | 0.93 |
| 111 | 4.09 | Cl 52% | 1.23 | 1.23 | 1.19 | 1.22 |
| 112 | 4.16 | Cl 69% | 1.55 | 0.94 | −0.12 | 0.79 |
| 113 | 4.20 | Cl 54% | 1.50 | 1.25 | 1.41 | 1.39 |
| 114 | 4.26 | Cl 57% | 1.03 | 1.18 | 1.30 | 1.17 |
| 115 | 4.27 | Cl 68% | 0.38 | 1.13 | 1.37 | 0.96 |
| 116 | 4.29 | Cl 61% | 1.35 | 1.81 | 2.00 | 1.72 |
| 117 | 4.33 | Cl 62% | 1.15 | 1.46 | 1.69 | 1.43 |
| 118 | 4.38 | Cl 43% | 0.69 | 1.44 | 1.31 | 1.15 |
| 119 | 4.46 | Cl 55% | 1.44 | 1.88 | 2.29 | 1.87 |
| 120 | 4.51 | F 46% | 0.80 | 0.82 | 0.88 | 0.83 |
| 121 | 4.57 | Cl 42% | 0.25 | 0.49 | 0.97 | 0.57 |
| 122 | 4.60 | Cl 42% | 0.92 | 1.12 | 0.64 | 0.89 |
| 123 | 4.66 | F 47% | 0.89 | 1.08 | 0.77 | 0.91 |
| 124 | 4.73 | Cl 66% | 1.04 | 1.55 | 0.39 | 0.99 |
| 125 | 4.85 | K 45% | 0.14 | 0.36 | 1.09 | 0.53 |
| 126 | 4.94 | Cl 45% | 0.58 | 1.26 | 1.32 | 1.05 |
| 127 | 4.99 | F 73% | 0.77 | 1.57 | 1.15 | 1.16 |
| 128 | 5.09 | K 52% | 1.10 | 0.91 | 1.69 | 1.23 |
| 129 | 5.19 | Cl 44% | 0.28 | −0.03 | 1.08 | 0.44 |
| 130 | 5.29 | F 75% | 0.45 | 1.21 | 1.26 | 0.97 |
| 131 | 5.40 | F 57% | 0.82 | 1.05 | 1.09 | 0.99 |
| 132 | 5.60 | F 88% | 0.20 | 0.96 | 1.24 | 0.80 |
| 133 | 5.79 | F 85% | 0.50 | 1.10 | 1.47 | 1.02 |
| 134 | 6.07 | F 74% | 0.94 | 0.49 | 0.81 | 0.75 |
| 135 | 6.14 | F 63% | 0.83 | 0.72 | 0.77 | 0.77 |
| 136 | 6.24 | F 83% | −0.09 | 0.89 | 0.45 | 0.42 |
| 137 | 6.35 | F 86% | 0.12 | 0.50 | 0.58 | 0.40 |
| 138 | 6.53 | F 88% | 0.43 | 0.77 | 0.95 | 0.72 |
| 139 | 6.76 | F 87% | 0.66 | 0.82 | 0.82 | 0.77 |
| 140 | 6.85 | F 82% | 1.63 | 1.11 | 1.42 | 1.39 |
| 141 | 7.05 | F 86% | 0.93 | 0.56 | 0.33 | 0.61 |
| 142 | 7.18 | F 87% | 1.46 | 1.02 | 1.03 | 1.17 |
| 143 | 7.22 | F 85% | 0.24 | 0.15 | −0.08 | 0.10 |
| 144 | 7.45 | F 84% | 0.95 | 1.16 | 0.74 | 0.95 |
| 145 | 7.54 | F 73% | 1.14 | 1.30 | 1.20 | 1.21 |
| 146 | 8.10 | F 88% | 0.58 | 0.41 | 0.52 | 0.50 |
| 147 | 8.41 | F 87% | 0.57 | 0.67 | 0.59 | 0.61 |
| 148 | 8.47 | F 88% | 0.91 | 0.39 | 1.43 | 0.91 |
| 149 | 9.07 | F 86% | 0.45 | 0.19 | 0.23 | 0.29 |
| 150 | 9.40 | F 66% | −0.43 | 0.12 | −0.14 | −0.15 |
| 151 | 9.53 | Cl 76% | 0.13 | 0.20 | 0.09 | 0.14 |
| 152 | 9.64 | Cl 95% | 0.00 | 0.37 | 0.01 | 0.13 |
| 153 | 9.70 | Cl 99% | −0.05 | −0.10 | 0.03 | −0.04 |
| 154 | 9.80 | Cl 97% | 0.35 | 0.06 | 0.11 | 0.17 |
| 155 | 9.94 | Cl 96% | 0.18 | 0.15 | −0.06 | 0.09 |
| 156 | 10.17 | Cl 99% | 0.19 | 0.20 | 0.12 | 0.17 |
| 157 | 10.27 | Cl 75% | 0.35 | 0.28 | 0.17 | 0.27 |
| 158 | 10.35 | Cl 74% | 0.01 | 0.06 | 0.08 | 0.05 |
| 159 | 10.39 | Cl 74% | −0.02 | 0.35 | 0.04 | 0.12 |
| 160 | 10.47 | Cl 75% | 0.39 | 0.05 | 0.12 | 0.19 |
| 161 | 10.67 | Cl 75% | 0.25 | 0.21 | 0.05 | 0.17 |
| 162 | 10.75 | Cl 74% | 0.18 | 0.20 | 0.07 | 0.15 |

Over the whole mesh, with the branches numbered by frequency at each wave vector:

| Branch | Range (THz) | Mean γ | Its standard deviation | Heat capacity at 300 K (k) | Mostly |
| --- | --- | --- | --- | --- | --- |
| 1 | 0.08 to 0.42 | 0.65 | 1.09 | 0.986 | Au 34% |
| 2 | 0.10 to 0.48 | 1.11 | 0.99 | 0.993 | Au 30% |
| 3 | 0.17 to 0.53 | 1.46 | 1.06 | 1.000 | Au 33% |
| 4 | 0.44 to 0.59 | 1.69 | 0.78 | 0.999 | Au 36% |
| 5 | 0.50 to 0.60 | 1.94 | 0.72 | 0.999 | Au 35% |
| 6 | 0.54 to 0.65 | 1.95 | 0.63 | 0.999 | Au 32% |
| 7 | 0.60 to 0.68 | 2.10 | 0.62 | 0.999 | Au 29% |
| 8 | 0.64 to 0.71 | 2.53 | 0.87 | 0.999 | Au 27% |
| 9 | 0.67 to 0.74 | 2.44 | 0.79 | 0.999 | Au 29% |
| 10 | 0.70 to 0.78 | 2.29 | 0.76 | 0.999 | Au 29% |
| 11 | 0.72 to 0.80 | 2.07 | 0.51 | 0.999 | Au 31% |
| 12 | 0.76 to 0.83 | 1.93 | 0.39 | 0.999 | Au 30% |
| 13 | 0.79 to 0.85 | 1.74 | 0.35 | 0.999 | Au 30% |
| 14 | 0.81 to 0.87 | 1.68 | 0.32 | 0.998 | Au 31% |
| 15 | 0.84 to 0.88 | 1.67 | 0.38 | 0.998 | Au 32% |
| 16 | 0.87 to 0.91 | 1.57 | 0.30 | 0.998 | Au 33% |
| 17 | 0.89 to 0.93 | 1.50 | 0.29 | 0.998 | Au 32% |
| 18 | 0.91 to 0.96 | 1.48 | 0.30 | 0.998 | Tl 31% |
| 19 | 0.93 to 0.99 | 1.54 | 0.33 | 0.998 | Tl 31% |
| 20 | 0.96 to 1.01 | 1.45 | 0.25 | 0.998 | Tl 30% |
| 21 | 0.98 to 1.04 | 1.36 | 0.24 | 0.998 | Au 29% |
| 22 | 1.01 to 1.06 | 1.38 | 0.29 | 0.998 | Tl 31% |
| 23 | 1.03 to 1.09 | 1.39 | 0.28 | 0.998 | Tl 30% |
| 24 | 1.05 to 1.11 | 1.44 | 0.22 | 0.997 | Au 30% |
| 25 | 1.09 to 1.13 | 1.42 | 0.21 | 0.997 | Tl 29% |
| 26 | 1.10 to 1.16 | 1.45 | 0.24 | 0.997 | Tl 31% |
| 27 | 1.13 to 1.17 | 1.42 | 0.24 | 0.997 | Tl 29% |
| 28 | 1.16 to 1.19 | 1.37 | 0.22 | 0.997 | Tl 29% |
| 29 | 1.18 to 1.21 | 1.35 | 0.17 | 0.997 | Au 29% |
| 30 | 1.20 to 1.23 | 1.35 | 0.19 | 0.997 | Au 29% |
| 31 | 1.22 to 1.26 | 1.39 | 0.18 | 0.997 | Au 27% |
| 32 | 1.23 to 1.28 | 1.40 | 0.18 | 0.997 | Au 26% |
| 33 | 1.25 to 1.31 | 1.38 | 0.18 | 0.997 | Tl 25% |
| 34 | 1.27 to 1.34 | 1.39 | 0.20 | 0.996 | Au 25% |
| 35 | 1.31 to 1.36 | 1.34 | 0.18 | 0.996 | Cs 25% |
| 36 | 1.33 to 1.39 | 1.36 | 0.18 | 0.996 | Cs 26% |
| 37 | 1.35 to 1.41 | 1.40 | 0.16 | 0.996 | Cs 24% |
| 38 | 1.39 to 1.43 | 1.45 | 0.19 | 0.996 | Cs 23% |
| 39 | 1.42 to 1.46 | 1.45 | 0.22 | 0.996 | Cs 24% |
| 40 | 1.43 to 1.48 | 1.53 | 0.22 | 0.995 | Cs 26% |
| 41 | 1.47 to 1.50 | 1.38 | 0.20 | 0.995 | Cs 27% |
| 42 | 1.49 to 1.54 | 1.40 | 0.22 | 0.995 | Cs 27% |
| 43 | 1.51 to 1.56 | 1.39 | 0.19 | 0.995 | Cs 25% |
| 44 | 1.54 to 1.58 | 1.40 | 0.19 | 0.995 | Cs 23% |
| 45 | 1.56 to 1.61 | 1.39 | 0.20 | 0.995 | Cs 22% |
| 46 | 1.59 to 1.64 | 1.39 | 0.21 | 0.994 | Rb 24% |
| 47 | 1.62 to 1.66 | 1.38 | 0.19 | 0.994 | Cs 24% |
| 48 | 1.64 to 1.69 | 1.32 | 0.15 | 0.994 | Rb 25% |
| 49 | 1.66 to 1.72 | 1.34 | 0.13 | 0.994 | Rb 28% |
| 50 | 1.69 to 1.75 | 1.34 | 0.16 | 0.994 | Rb 27% |
| 51 | 1.72 to 1.77 | 1.24 | 0.12 | 0.994 | Rb 28% |
| 52 | 1.75 to 1.80 | 1.28 | 0.18 | 0.993 | Rb 26% |
| 53 | 1.79 to 1.82 | 1.35 | 0.15 | 0.993 | Rb 26% |
| 54 | 1.82 to 1.86 | 1.27 | 0.14 | 0.993 | Rb 29% |
| 55 | 1.85 to 1.90 | 1.27 | 0.25 | 0.993 | Cs 24% |
| 56 | 1.88 to 1.94 | 1.29 | 0.25 | 0.992 | Rb 24% |
| 57 | 1.92 to 1.99 | 1.32 | 0.22 | 0.992 | Rb 25% |
| 58 | 1.94 to 2.01 | 1.23 | 0.15 | 0.992 | Rb 30% |
| 59 | 2.00 to 2.05 | 1.26 | 0.12 | 0.991 | Rb 30% |
| 60 | 2.03 to 2.09 | 1.26 | 0.19 | 0.991 | Rb 28% |
| 61 | 2.07 to 2.12 | 1.23 | 0.14 | 0.991 | Cl 26% |
| 62 | 2.10 to 2.17 | 1.24 | 0.19 | 0.990 | Rb 28% |
| 63 | 2.14 to 2.19 | 1.19 | 0.17 | 0.990 | Rb 30% |
| 64 | 2.17 to 2.22 | 1.16 | 0.15 | 0.990 | Cl 31% |
| 65 | 2.21 to 2.26 | 1.26 | 0.20 | 0.989 | Cl 32% |
| 66 | 2.24 to 2.30 | 1.25 | 0.21 | 0.989 | Cl 35% |
| 67 | 2.28 to 2.33 | 1.22 | 0.18 | 0.989 | Cl 37% |
| 68 | 2.31 to 2.36 | 1.28 | 0.20 | 0.988 | Cl 36% |
| 69 | 2.34 to 2.38 | 1.28 | 0.19 | 0.988 | Cl 36% |
| 70 | 2.36 to 2.43 | 1.42 | 0.24 | 0.988 | Cl 37% |
| 71 | 2.40 to 2.45 | 1.33 | 0.16 | 0.988 | Cl 37% |
| 72 | 2.44 to 2.49 | 1.18 | 0.17 | 0.987 | Cl 31% |
| 73 | 2.47 to 2.55 | 1.17 | 0.17 | 0.987 | Cl 32% |
| 74 | 2.50 to 2.58 | 1.14 | 0.17 | 0.986 | Cl 36% |
| 75 | 2.55 to 2.62 | 1.33 | 0.17 | 0.986 | Cl 41% |
| 76 | 2.58 to 2.64 | 1.55 | 0.24 | 0.986 | Cl 48% |
| 77 | 2.62 to 2.68 | 1.33 | 0.17 | 0.985 | Cl 45% |
| 78 | 2.67 to 2.72 | 1.40 | 0.21 | 0.985 | Cl 40% |
| 79 | 2.73 to 2.82 | 1.23 | 0.15 | 0.984 | Cl 38% |
| 80 | 2.81 to 2.86 | 1.22 | 0.18 | 0.983 | Cl 54% |
| 81 | 2.84 to 2.92 | 1.28 | 0.16 | 0.982 | Cl 62% |
| 82 | 2.90 to 2.96 | 1.25 | 0.15 | 0.982 | Cl 62% |
| 83 | 2.94 to 3.01 | 1.29 | 0.19 | 0.981 | Cl 58% |
| 84 | 2.98 to 3.06 | 1.14 | 0.21 | 0.981 | Cl 51% |
| 85 | 3.02 to 3.08 | 0.98 | 0.16 | 0.980 | Cl 47% |
| 86 | 3.07 to 3.15 | 1.01 | 0.13 | 0.980 | Cl 47% |
| 87 | 3.14 to 3.20 | 1.12 | 0.11 | 0.979 | Cl 47% |
| 88 | 3.19 to 3.24 | 1.22 | 0.21 | 0.978 | Cl 58% |
| 89 | 3.23 to 3.32 | 1.03 | 0.17 | 0.978 | Cl 47% |
| 90 | 3.25 to 3.34 | 1.01 | 0.15 | 0.977 | Cl 49% |
| 91 | 3.31 to 3.37 | 0.97 | 0.20 | 0.976 | Cl 55% |
| 92 | 3.36 to 3.42 | 0.86 | 0.12 | 0.976 | Cl 45% |
| 93 | 3.41 to 3.49 | 1.07 | 0.14 | 0.975 | Cl 59% |
| 94 | 3.44 to 3.51 | 1.16 | 0.14 | 0.975 | Cl 59% |
| 95 | 3.49 to 3.56 | 0.96 | 0.11 | 0.974 | Cl 65% |
| 96 | 3.54 to 3.61 | 1.18 | 0.08 | 0.973 | Cl 69% |
| 97 | 3.60 to 3.63 | 1.24 | 0.08 | 0.973 | Cl 75% |
| 98 | 3.61 to 3.67 | 1.17 | 0.10 | 0.972 | Cl 72% |
| 99 | 3.65 to 3.69 | 1.10 | 0.11 | 0.972 | Cl 69% |
| 100 | 3.68 to 3.73 | 1.08 | 0.12 | 0.971 | Cl 68% |
| 101 | 3.71 to 3.77 | 0.92 | 0.15 | 0.971 | Cl 65% |
| 102 | 3.75 to 3.83 | 1.00 | 0.12 | 0.970 | Cl 66% |
| 103 | 3.81 to 3.85 | 1.21 | 0.11 | 0.969 | Cl 72% |
| 104 | 3.84 to 3.89 | 1.20 | 0.12 | 0.969 | Cl 70% |
| 105 | 3.88 to 3.94 | 1.24 | 0.11 | 0.968 | Cl 69% |
| 106 | 3.91 to 3.97 | 1.21 | 0.13 | 0.968 | Cl 68% |
| 107 | 3.94 to 4.00 | 1.21 | 0.08 | 0.967 | Cl 66% |
| 108 | 3.98 to 4.05 | 1.15 | 0.09 | 0.966 | Cl 64% |
| 109 | 4.02 to 4.08 | 1.14 | 0.10 | 0.966 | Cl 62% |
| 110 | 4.06 to 4.13 | 1.13 | 0.10 | 0.965 | Cl 56% |
| 111 | 4.10 to 4.16 | 1.23 | 0.12 | 0.964 | Cl 53% |
| 112 | 4.14 to 4.19 | 1.04 | 0.17 | 0.964 | Cl 62% |
| 113 | 4.17 to 4.21 | 1.13 | 0.11 | 0.963 | Cl 61% |
| 114 | 4.20 to 4.28 | 1.21 | 0.09 | 0.962 | Cl 62% |
| 115 | 4.27 to 4.32 | 1.34 | 0.13 | 0.962 | Cl 67% |
| 116 | 4.30 to 4.33 | 1.33 | 0.10 | 0.961 | Cl 70% |
| 117 | 4.33 to 4.40 | 1.30 | 0.11 | 0.960 | Cl 55% |
| 118 | 4.38 to 4.45 | 1.26 | 0.20 | 0.960 | Cl 47% |
| 119 | 4.44 to 4.48 | 1.64 | 0.25 | 0.959 | Cl 50% |
| 120 | 4.48 to 4.56 | 1.01 | 0.20 | 0.957 | F 37% |
| 121 | 4.55 to 4.62 | 0.89 | 0.13 | 0.956 | Cl 41% |
| 122 | 4.60 to 4.68 | 0.81 | 0.10 | 0.955 | Cl 40% |
| 123 | 4.66 to 4.75 | 0.95 | 0.07 | 0.954 | Cl 47% |
| 124 | 4.74 to 4.83 | 0.88 | 0.08 | 0.953 | Cl 52% |
| 125 | 4.86 to 4.95 | 0.76 | 0.20 | 0.950 | Cl 41% |
| 126 | 4.94 to 4.99 | 0.96 | 0.20 | 0.949 | Cl 41% |
| 127 | 4.99 to 5.09 | 1.06 | 0.11 | 0.948 | F 57% |
| 128 | 5.09 to 5.16 | 1.15 | 0.10 | 0.946 | K 47% |
| 129 | 5.19 to 5.25 | 0.48 | 0.07 | 0.944 | K 39% |
| 130 | 5.29 to 5.37 | 0.90 | 0.05 | 0.942 | F 70% |
| 131 | 5.37 to 5.48 | 0.93 | 0.05 | 0.940 | F 58% |
| 132 | 5.61 to 5.77 | 0.98 | 0.13 | 0.934 | F 86% |
| 133 | 5.75 to 5.91 | 0.89 | 0.14 | 0.931 | F 81% |
| 134 | 6.07 to 6.11 | 0.70 | 0.05 | 0.925 | F 73% |
| 135 | 6.11 to 6.17 | 0.76 | 0.04 | 0.923 | F 66% |
| 136 | 6.24 to 6.30 | 0.46 | 0.02 | 0.920 | F 83% |
| 137 | 6.33 to 6.37 | 0.40 | 0.01 | 0.918 | F 86% |
| 138 | 6.52 to 6.72 | 0.78 | 0.05 | 0.912 | F 89% |
| 139 | 6.72 to 6.81 | 0.76 | 0.05 | 0.908 | F 85% |
| 140 | 6.85 to 6.94 | 1.41 | 0.08 | 0.905 | F 82% |
| 141 | 7.01 to 7.10 | 0.35 | 0.17 | 0.900 | F 88% |
| 142 | 7.15 to 7.24 | 1.21 | 0.14 | 0.897 | F 85% |
| 143 | 7.22 to 7.35 | 0.44 | 0.11 | 0.894 | F 85% |
| 144 | 7.43 to 7.55 | 0.95 | 0.09 | 0.889 | F 81% |
| 145 | 7.54 to 7.76 | 1.01 | 0.19 | 0.885 | F 77% |
| 146 | 8.07 to 8.21 | 0.48 | 0.03 | 0.870 | F 87% |
| 147 | 8.41 to 8.48 | 0.84 | 0.09 | 0.861 | F 87% |
| 148 | 8.47 to 8.62 | 0.66 | 0.10 | 0.858 | F 88% |
| 149 | 9.07 to 9.33 | 0.30 | 0.01 | 0.840 | F 85% |
| 150 | 9.40 to 9.50 | −0.01 | 0.12 | 0.829 | Cl 55% |
| 151 | 9.50 to 9.58 | 0.01 | 0.11 | 0.827 | Cl 54% |
| 152 | 9.63 to 9.66 | 0.12 | 0.01 | 0.823 | Cl 93% |
| 153 | 9.70 to 9.71 | −0.03 | 0.00 | 0.821 | Cl 98% |
| 154 | 9.79 to 9.81 | 0.17 | 0.01 | 0.818 | Cl 97% |
| 155 | 9.93 to 9.95 | 0.09 | 0.00 | 0.813 | Cl 95% |
| 156 | 10.17 to 10.18 | 0.17 | 0.00 | 0.806 | Cl 99% |
| 157 | 10.27 to 10.30 | 0.25 | 0.01 | 0.802 | Cl 74% |
| 158 | 10.35 to 10.39 | 0.10 | 0.03 | 0.799 | Cl 74% |
| 159 | 10.38 to 10.45 | 0.10 | 0.03 | 0.798 | Cl 74% |
| 160 | 10.48 to 10.57 | 0.20 | 0.01 | 0.794 | Cl 75% |
| 161 | 10.65 to 10.71 | 0.15 | 0.01 | 0.788 | Cl 75% |
| 162 | 10.75 to 10.83 | 0.16 | 0.01 | 0.785 | Cl 74% |

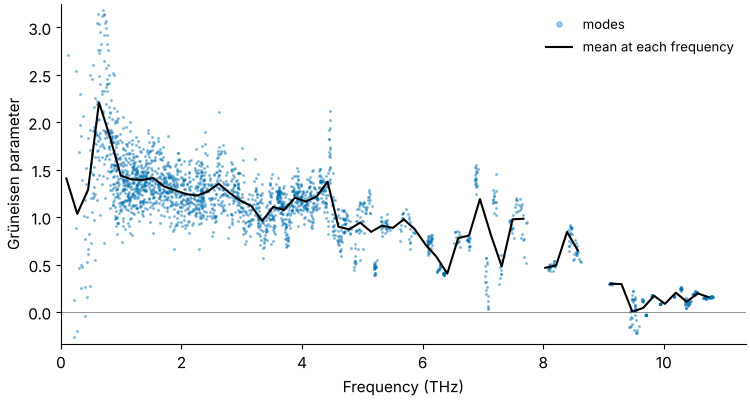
The volume Grüneisen parameters of 2,500 modes of S7 picked at random from the mesh, of which 19 lie outside the plot. A positive one softens as the crystal swells. Modes with a negative one hold 1.4% of the heat capacity at 300 K.

#### Expansion to first order

Warming at a fixed cell builds up a thermal pressure, positive in compression, whose slope with temperature is Σ c·γᵢ/V over the modes, where c is a mode's heat capacity. Letting the cell yield turns that into α = S·Σ c·γ/V. At 300 K, Cv = 2.8786 k per atom and V = 29.215 Å³ per atom, so Cv/V = 1.3604 MPa/K.

| Direction | γ, weighted by heat capacity | Thermal pressure's slope (MPa/K) | α (10⁻⁶/K) |
| --- | --- | --- | --- |
| xx | 1.154 | 1.570 | 45.06 |
| yy | 1.162 | 1.581 | 31.23 |
| zz | 1.181 | 1.606 | 46.79 |
| yz | −0.241 | −0.328 | −19.40 |
| xz | −0.018 | −0.024 | 14.59 |
| xy | 0.115 | 0.156 | 5.50 |

The first three add up to a volume coefficient of 123.1×10⁻⁶/K, and the shears are engineering strains. The tensor's principal values are 24.9, 43.4, 54.8×10⁻⁶/K. Zero-point motion alone swells the static cell by 0.81% in volume. The heat capacity at constant pressure adds T·V·α·C·α, which is 0.1283 k per atom at 300 K.

| T (K) | γ = αBV/Cv | α along a (10⁻⁶/K) | along b | along c | α volume | Volume over the static one (%) | Cp (J/(K mol of atoms)) |
| --- | --- | --- | --- | --- | --- | --- | --- |
| 30 | 1.337 | 21.67 | 13.19 | 15.24 | 53.71 | 0.878 | 8.374 |
| 40 | 1.293 | 26.88 | 17.39 | 19.13 | 67.98 | 0.939 | 10.973 |
| 50 | 1.261 | 30.73 | 20.70 | 22.20 | 79.02 | 1.013 | 13.104 |
| 75 | 1.204 | 36.63 | 26.21 | 27.42 | 96.89 | 1.235 | 16.900 |
| 100 | 1.164 | 39.75 | 29.33 | 30.38 | 106.66 | 1.491 | 19.321 |
| 125 | 1.135 | 41.57 | 31.20 | 32.11 | 112.39 | 1.765 | 20.949 |
| 150 | 1.115 | 42.72 | 32.40 | 33.17 | 115.96 | 2.051 | 22.088 |
| 200 | 1.091 | 44.02 | 33.75 | 34.34 | 119.93 | 2.642 | 23.536 |
| 250 | 1.077 | 44.68 | 34.45 | 34.92 | 121.94 | 3.247 | 24.408 |
| 300 | 1.069 | 45.06 | 34.85 | 35.24 | 123.08 | 3.860 | 25.001 |
| 350 | 1.064 | 45.30 | 35.10 | 35.44 | 123.79 | 4.477 | 25.446 |
| 400 | 1.061 | 45.46 | 35.26 | 35.58 | 124.26 | 5.097 | 25.806 |
| 450 | 1.058 | 45.56 | 35.38 | 35.67 | 124.58 | 5.720 | 26.115 |

Under 30 K the mesh is too coarse for the few modes that count. By 500 K the strain from warming has passed 1.7% in the mean or 3% in one direction, and a theory of first order gives no value.

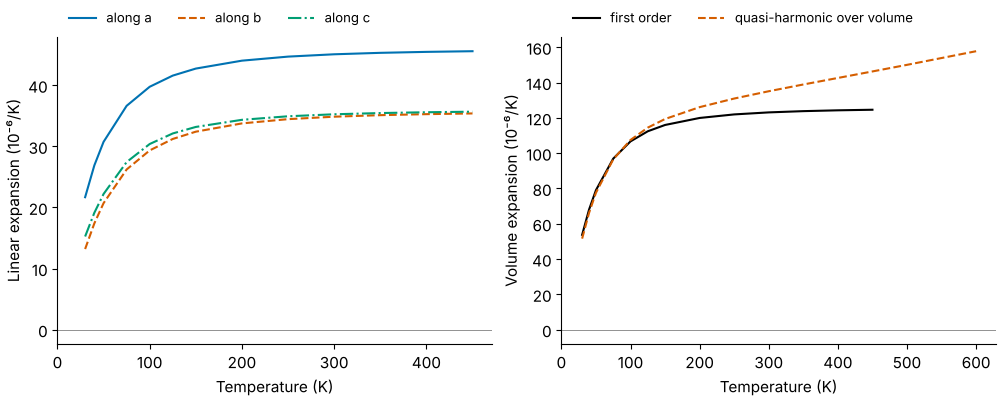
The coefficients of thermal expansion of S7, along the conventional cell's axes to first order (left) and of its volume (right). The first-order curves end before the strain from warming passes 1.7% in the mean or 3% in one direction. The quasi-harmonic curve ends where its least free energy leaves the volumes in the fit, or at 1,000 K.

#### The quasi-harmonic approximation over volume

At each of these volumes the cell's shape and the atoms were relaxed in the static potential, and the phonons were calculated again. Energies are in meV per atom, the static one being measured from the static minimum.

| Change (%) | Volume (Å³/atom) | Static energy | Static pressure (GPa) | Lowest mode (THz) | Mean (THz) | Phonons' free energy at 0 K | 300 K | 600 K | 900 K | In the fit |
| --- | --- | --- | --- | --- | --- | --- | --- | --- | --- | --- |
| −3.5 | 28.193 | 1.47 | 0.483 | 0.09 | 3.719 | 23.07 | −60.55 | −231.20 | −441.86 | no |
| −2.0 | 28.631 | 0.46 | 0.259 | 0.08 | 3.669 | 22.76 | −61.95 | −233.95 | −445.97 | yes |
| −1.0 | 28.923 | 0.11 | 0.123 | 0.08 | 3.639 | 22.57 | −62.83 | −235.69 | −448.57 | yes |
| 0.0 | 29.215 | 0.00 | 0.000 | 0.08 | 3.608 | 22.38 | −63.78 | −237.57 | −451.38 | yes |
| 1.0 | 29.507 | 0.10 | −0.114 | 0.08 | 3.583 | 22.23 | −64.46 | −238.88 | −453.35 | yes |
| 2.0 | 29.799 | 0.41 | −0.223 | 0.08 | 3.556 | 22.06 | −65.29 | −240.52 | −455.80 | yes |
| 3.5 | 30.238 | 1.23 | −0.372 | 0.08 | 3.519 | 21.83 | −66.35 | −242.60 | −458.90 | yes |
| 5.0 | 30.676 | 2.44 | −0.512 | 0.07 | 3.480 | 21.59 | −67.53 | −244.94 | −462.40 | yes |
| 7.0 | 31.260 | 4.62 | −0.680 | 0.07 | 3.430 | 21.28 | −69.10 | −248.03 | −467.02 | yes |
| 9.5 | 31.991 | 8.14 | −0.861 | 0.07 | 3.371 | 20.91 | −71.02 | −251.81 | −472.68 | yes |

Modes that are imaginary or under 0.1 THz are left out of the sums, and take their entropy with them. So the fit uses the longest run of volumes round the static one in which a real lowest mode keeps a third of its frequency, the share that is left out changes by under 0.05%, the cell relaxed, and the results lie on smooth curves.

The static energy is fitted by a third-order Birch–Murnaghan curve, which gives the calculated pressures within 0.01 GPa, and the phonons' free energy by a parabola, which misses it at 300 K by at most 0.137 meV per atom. Their sum F is least at the equilibrium volume. There B = V·∂²F/∂V², α = (∂s/∂V)/B with s the entropy, and Cp = Cv + T·V·B·α².

| T (K) | Volume (Å³/atom) | B (GPa) | α volume (10⁻⁶/K) | The same to first order | Cp (J/(K mol of atoms)) |
| --- | --- | --- | --- | --- | --- |
| 0 | 29.4523 | 11.6 | 0.0 | 0.0 | 0.000 |
| 50 | 29.5111 | 11.4 | 77.5 | 79.0 | 13.183 |
| 75 | 29.5766 | 11.3 | 96.5 | 96.9 | 16.967 |
| 100 | 29.6522 | 11.2 | 107.5 | 106.7 | 19.369 |
| 125 | 29.7345 | 11.1 | 114.5 | 112.4 | 20.979 |
| 150 | 29.8219 | 10.9 | 119.3 | 116.0 | 22.103 |
| 200 | 30.0058 | 10.6 | 126.1 | 119.9 | 23.530 |
| 250 | 30.1990 | 10.4 | 130.9 | 121.9 | 24.392 |
| 300 | 30.4006 | 10.1 | 135.1 | 123.1 | 24.986 |
| 350 | 30.6097 | 9.8 | 138.9 | 123.8 | 25.443 |
| 400 | 30.8256 | 9.5 | 142.6 | 124.3 | 25.827 |
| 450 | 31.0490 | 9.3 | 146.3 | 124.6 | 26.170 |
| 500 | 31.2800 | 9.0 | 150.0 | none | 26.492 |
| 600 | 31.7646 | 8.5 | 157.7 | none | 27.111 |

By 700 K the least free energy has left the volumes in the fit, and no value is given.

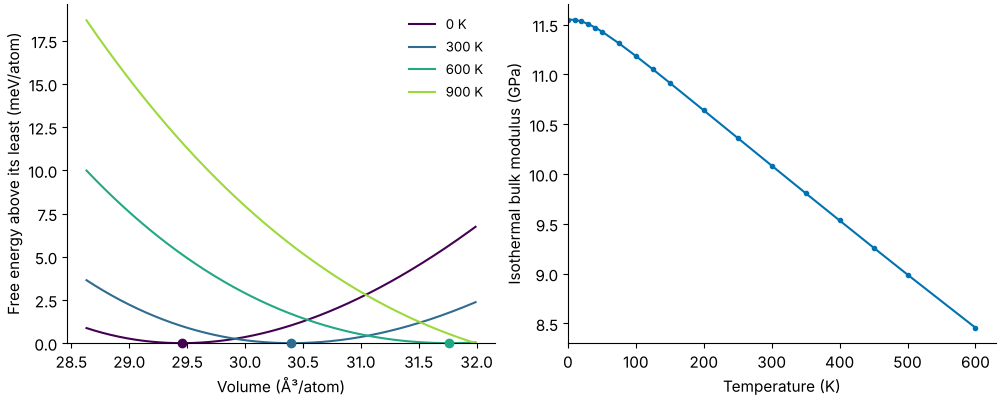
The fitted quasi-harmonic free energy of S7 against volume, each curve measured from its own lowest value, with a dot on each minimum that lies inside the range (left). The bulk modulus is the curvature at the minimum (right).

#### Error bars

The first-order calculation was repeated with a supercell of 648 atoms, a mesh of 4×6×4 and strains of ±1.0%. Its lowest mode is 0.14 THz. At 300 K the two runs give the following.

| Run | α along a (10⁻⁶/K) | along b | along c | α volume | γ = αBV/Cv | Static B (GPa) | Cp (J/(K mol of atoms)) | Entropy (J/(K mol of atoms)) |
| --- | --- | --- | --- | --- | --- | --- | --- | --- |
| Main | 45.06 | 34.85 | 35.24 | 123.08 | 1.07 | 11.82 | 25.00 | 46.51 |
| Repeated | 45.62 | 41.46 | 32.45 | 121.63 | 1.06 | 11.87 | 24.96 | 46.54 |

The fit over volume was repeated without an outer volume.

| Fit | B (GPa) | α volume (10⁻⁶/K) |
| --- | --- | --- |
| All volumes | 10.08 | 135.07 |
| Without the smallest | 9.80 | 137.98 |
| Without the largest | 10.43 | 128.67 |

| Value | Source | Arithmetic | Change |
| --- | --- | --- | --- |
| Volume expansion, first order (10⁻⁶/K) | supercell, mesh and strain | 121.63 − 123.08 | −1.45 |
| Volume expansion, first order (10⁻⁶/K) | the two theories | 135.07 − 123.08 | 11.99 |
| Volume expansion, quasi-harmonic over volume (10⁻⁶/K) | the two theories | 123.08 − 135.07 | −11.99 |
| Volume expansion, quasi-harmonic over volume (10⁻⁶/K) | the fit's range | 128.67 − 135.07 | −6.40 |
| Grüneisen parameter, αBV/Cv | supercell, mesh and strain | 1.06 − 1.07 | −0.01 |
| Grüneisen parameter, αBV/Cv | the two theories | 11.99 × 0.0087, which is BV/Cv in 10⁶ K | 0.10 |
| Cp (J/(K mol of atoms)) | supercell, mesh and strain | 24.96 − 25.00 | −0.04 |
| Cp (J/(K mol of atoms)) | the expansion's bar | 2 × 12.08/123.08 × 1.07, which is Cp − Cv | 0.21 |
| Vibrational entropy (J/(K mol of atoms)) | supercell, mesh and strain | 46.54 − 46.51 | 0.03 |
| Static bulk modulus (GPa) | supercell, mesh and strain | 11.87 − 11.82 | 0.05 |
| Bulk modulus, quasi-harmonic over volume (GPa) | the fit's range | 10.43 − 10.08 | 0.35 |

A value's bar is the root of the sum of the squares of its changes, and at least one in the last place that is printed.

### The polymorph's values

| At 300 K | Value | Error bar | The bar covers |
| --- | --- | --- | --- |
| Volume expansion, first order (10⁻⁶/K) | 123.1 | ±12.1 | supercell, mesh and strain; the two theories |
| Volume expansion, quasi-harmonic over volume (10⁻⁶/K) | 135.1 | ±13.6 | the two theories; the fit's range |
| Grüneisen parameter, αBV/Cv | 1.07 | ±0.10 | supercell, mesh and strain; the two theories |
| Cp (J/(K mol of atoms)) | 25.00 | ±0.21 | supercell, mesh and strain; the expansion's bar |
| Vibrational entropy (J/(K mol of atoms)) | 46.51 | ±0.03 | supercell, mesh and strain |
| Static bulk modulus (GPa) | 11.8 | ±0.1 | supercell, mesh and strain |
| Bulk modulus, quasi-harmonic over volume (GPa) | 10.1 | ±0.3 | the fit's range |
| Cp (J/(g K)) | 0.308 | ±0.003 | supercell, mesh and strain; the expansion's bar |
| Debye temperature of the hot limit, from the mean square frequency (K) | 280 | not calculated | nothing |

The linear expansion of S7 at 300 K, to first order and in 10⁻⁶/K, is:

| Run | Along a | Along b | Along c | Least principal value | Middle | Greatest |
| --- | --- | --- | --- | --- | --- | --- |
| Main | 45.1 | 34.8 | 35.2 | 24.9 | 43.4 | 54.8 |
| Repeated with other settings | 45.6 | 41.5 | 32.5 | 27.2 | 42.5 | 52.0 |

As a test, six supercells were drawn from the harmonic phonons' own distribution of displacements, with zero-point motion. This is the rms force that the harmonic constants miss in them, as a share of the whole, at the first of 100, 300 and 600 K where it passes 40%. The test's supercell is smaller than the phonons', and has harmonic constants of its own. A large share need not shift an element's mean frequency much.

| T (K) | All atoms of S7 | F | Cl | K | Rb | Cs | Au | Tl |
| --- | --- | --- | --- | --- | --- | --- | --- | --- |
| 300 | 46% | 47% | 48% | 48% | 57% | 50% | 37% | 37% |

No bar covers anharmonicity beyond the quasi-harmonic level or the functional's error. In S7 46% of the rms force at 300 K isn't harmonic, so its values at that temperature and above are rough. No separate long-range electric term is added to the phonons, so the splitting of longitudinal from transverse optical modes is missing at Γ and rough near it. Values above room temperature assume that the phase survives.

## Inelastic neutron scattering of polymorph S7

The phonons here are calculated in the learned interatomic potential that was used for the structure search.

A neutron that creates a phonon loses that phonon's energy, so the scattering at each momentum transfer Q maps the spectrum. For one mode of angular frequency ω and eigenvector e, the strength is |Σ b·exp(−Q·U·Q/2)·(Q·e)/√m|²·(n + 1)·ħ/(2ω). Σ runs over the primitive cell's N atoms, b is the natural element's coherent scattering length in pymatgen's table, U the atom's mean square displacement, m its mass and n the mode's occupation. The dynamical matrix is taken at Q with the atoms' positions in its phases, so e already holds the phase factor through which the atoms interfere. S(Q, E) is the sum of the strengths in an energy bin, averaged over the directions of Q, and divided by N and by the bin's width. Modes under 0.1 THz are left out.

### Polymorph S7

The phonons are the learned potential's, from a supercell of 1512 atoms. In each of 40 shells of Q, 0.25 1/Å thick, 100 vectors were drawn at random. The table gives S(Q, E) in thousandths of fm² per meV and atom, averaged over ranges of Q in 1/Å. Empty rows are skipped. Below the optical modes the scattering comes from few of the vectors, and is the least sure. Warming fills the low modes, but its thermal factor also weakens every one-phonon line, so the warm spectrum can lie under the cold one at high energies.

| Energy (meV) | 20 K, Q 0 to 2 | 20 K, Q 2 to 4 | 20 K, Q 4 to 6 | 20 K, Q 6 to 8 | 20 K, Q 8 to 10 | 300 K, Q 2 to 10 |
| --- | --- | --- | --- | --- | --- | --- |
| 0.0 to 1.2 | 5.1 | 63.8 | 192.9 | 327.5 | 366.4 | 579.5 |
| 1.2 to 2.3 | 27.7 | 291.9 | 663.7 | 1155.1 | 1732.8 | 1491.6 |
| 2.3 to 3.5 | 25.1 | 274.0 | 620.6 | 1083.8 | 1532.2 | 1177.0 |
| 3.5 to 4.7 | 23.1 | 221.1 | 516.6 | 893.4 | 1288.9 | 863.3 |
| 4.7 to 5.8 | 19.1 | 154.8 | 376.5 | 656.6 | 946.4 | 530.7 |
| 5.8 to 7.0 | 13.8 | 120.8 | 296.0 | 509.9 | 699.4 | 356.2 |
| 7.0 to 8.2 | 11.0 | 89.5 | 219.7 | 383.3 | 524.1 | 231.2 |
| 8.2 to 9.3 | 11.7 | 92.0 | 227.9 | 375.1 | 521.4 | 195.2 |
| 9.3 to 10.5 | 13.9 | 101.6 | 248.4 | 414.7 | 558.9 | 179.6 |
| 10.5 to 11.6 | 10.3 | 75.6 | 181.2 | 294.1 | 393.1 | 122.6 |
| 11.6 to 12.8 | 11.8 | 81.5 | 201.5 | 338.1 | 453.4 | 137.1 |
| 12.8 to 14.0 | 10.5 | 73.3 | 173.9 | 285.8 | 386.5 | 112.3 |
| 14.0 to 15.1 | 12.7 | 87.8 | 210.5 | 351.5 | 472.6 | 130.1 |
| 15.1 to 16.3 | 14.0 | 92.7 | 227.6 | 377.3 | 507.6 | 130.1 |
| 16.3 to 17.5 | 12.1 | 80.6 | 193.2 | 319.5 | 429.8 | 109.9 |
| 17.5 to 18.6 | 10.1 | 60.4 | 154.6 | 250.5 | 346.8 | 88.2 |
| 18.6 to 19.8 | 6.3 | 38.0 | 92.9 | 157.0 | 208.4 | 52.1 |
| 19.8 to 21.0 | 4.7 | 26.2 | 66.5 | 110.6 | 149.2 | 35.6 |
| 21.0 to 22.1 | 3.0 | 18.9 | 46.4 | 78.7 | 100.8 | 24.5 |
| 22.1 to 23.3 | 1.3 | 7.2 | 17.7 | 28.7 | 40.2 | 9.3 |
| 23.3 to 24.5 | 2.2 | 11.4 | 28.5 | 47.1 | 63.7 | 14.8 |
| 24.5 to 25.6 | 1.8 | 9.6 | 25.0 | 41.4 | 58.7 | 12.8 |
| 25.6 to 26.8 | 2.1 | 10.7 | 26.9 | 47.0 | 61.9 | 12.7 |
| 26.8 to 28.0 | 1.3 | 7.8 | 18.8 | 34.5 | 41.2 | 9.4 |
| 28.0 to 29.1 | 1.7 | 8.6 | 23.0 | 37.3 | 52.3 | 11.6 |
| 29.1 to 30.3 | 2.4 | 12.7 | 32.0 | 54.2 | 72.9 | 16.3 |
| 30.3 to 31.4 | 1.2 | 6.2 | 16.3 | 28.3 | 34.6 | 8.4 |
| 31.4 to 32.6 | 0.5 | 2.6 | 6.8 | 12.0 | 16.6 | 3.6 |
| 32.6 to 33.8 | 0.5 | 2.9 | 7.9 | 14.0 | 16.9 | 3.5 |
| 33.8 to 34.9 | 0.6 | 3.3 | 8.5 | 14.7 | 19.2 | 3.9 |
| 34.9 to 36.1 | 1.4 | 6.8 | 15.5 | 27.1 | 39.9 | 7.5 |
| 37.3 to 38.4 | 0.7 | 4.0 | 10.0 | 17.1 | 20.2 | 2.8 |
| 38.4 to 39.6 | 1.7 | 10.5 | 25.9 | 43.5 | 59.2 | 9.3 |
| 39.6 to 40.8 | 2.6 | 20.4 | 45.7 | 77.0 | 106.1 | 12.3 |
| 40.8 to 41.9 | 0.8 | 6.4 | 13.9 | 22.2 | 36.5 | 3.7 |
| 41.9 to 43.1 | 3.5 | 16.3 | 46.8 | 82.5 | 107.0 | 11.9 |
| 43.1 to 44.3 | 1.9 | 8.1 | 25.5 | 38.9 | 56.2 | 6.3 |
| 44.3 to 45.4 | 0.9 | 4.2 | 11.0 | 19.5 | 23.9 | 2.6 |

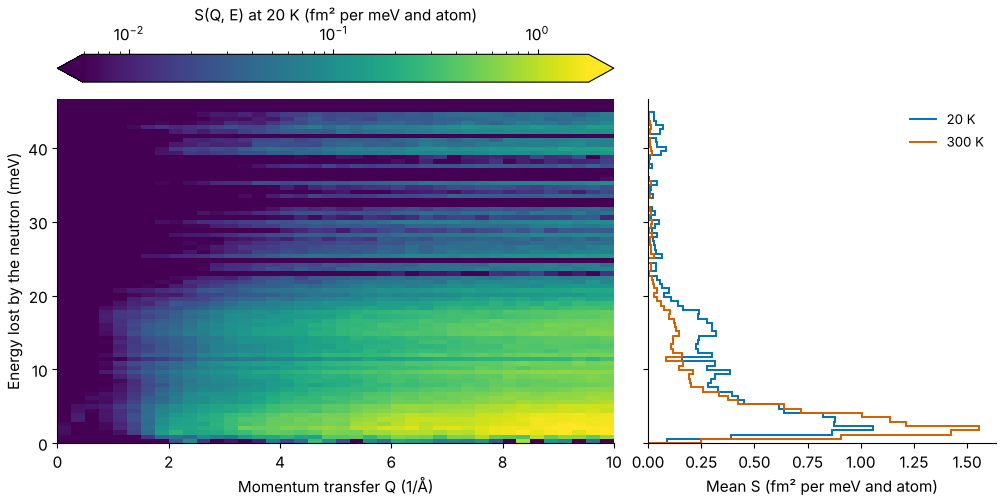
The coherent one-phonon scattering by a powder of S7 at 20 K (left, on a logarithmic scale), and its mean over Q from 2 to 10 1/Å at two temperatures (right). The speckle comes from sampling 100 vectors in each shell of Q.

These are the peaks of the mean spectrum at 20 K. A peak is a bin, 0.58 meV wide, that stands over three combined standard errors above the dip between it and any higher one. The search starts after the first bin that lies wholly above 0.1 THz, and at most the ten highest are listed.

| Energy (meV) | THz | S (fm² per meV and atom) | Standard error of S over ten batches of directions |
| --- | --- | --- | --- |
| 2.0 | 0.49 | 1.0560 | ±0.0206 |
| 9.6 | 2.32 | 0.3851 | ±0.0066 |
| 10.8 | 2.61 | 0.3135 | ±0.0043 |
| 11.9 | 2.89 | 0.3003 | ±0.0032 |
| 14.9 | 3.59 | 0.3217 | ±0.0039 |
| 20.7 | 5.00 | 0.1004 | ±0.0011 |
| 25.3 | 6.13 | 0.0674 | ±0.0010 |
| 30.0 | 7.25 | 0.0520 | ±0.0007 |
| 39.9 | 9.65 | 0.0821 | ±0.0012 |
| 42.8 | 10.35 | 0.0709 | ±0.0012 |

### Limits

As a test, six supercells were drawn from the harmonic phonons' own distribution of displacements, with zero-point motion. This is the rms force that the harmonic constants miss in them, as a share of the whole, at the first of 100, 300 and 600 K where it passes 40%. The test's supercell is smaller than the phonons', and has harmonic constants of its own. A large share need not shift an element's mean frequency much.

| T (K) | All atoms of S7 | F | Cl | K | Rb | Cs | Au | Tl |
| --- | --- | --- | --- | --- | --- | --- | --- | --- |
| 300 | 46% | 47% | 48% | 48% | 57% | 50% | 37% | 37% |

The bars cover the sampling alone. Incoherent scattering, absorption, scattering by several phonons and the modes' widths are left out, as is which Q and E an instrument can reach. In S7 46% of the rms force at 300 K isn't harmonic, so its values at that temperature and above are rough. No separate long-range electric term is added to the phonons, so the splitting of longitudinal from transverse optical modes is missing at Γ and rough near it.

## Powder patterns and thermal motion of polymorph S7

DFT here is VASP in r²SCAN+rVV10.

The phonons here are calculated in the learned interatomic potential that was used for the structure search.

A powder pattern is how a laboratory would recognise the phase. The lines' places follow from the cell by Bragg's law, λ = 2d sin θ, and their strengths from the structure factor F = Σ f·exp(−2π² g·U·g)·exp(2πi g·r), summed over the atoms. Here g is the reciprocal vector of length 1/d, r an atom's place, U its tensor of mean square displacements, and f its scattering strength. For X-rays f starts at the atomic number and falls with sin θ/λ, and for neutrons it's a fixed length, which doesn't grow with the atomic number. Both come from standard tables for neutral, natural atoms. The wavelength is set to λ = 1.5406 Å (copper Kα₁) throughout.

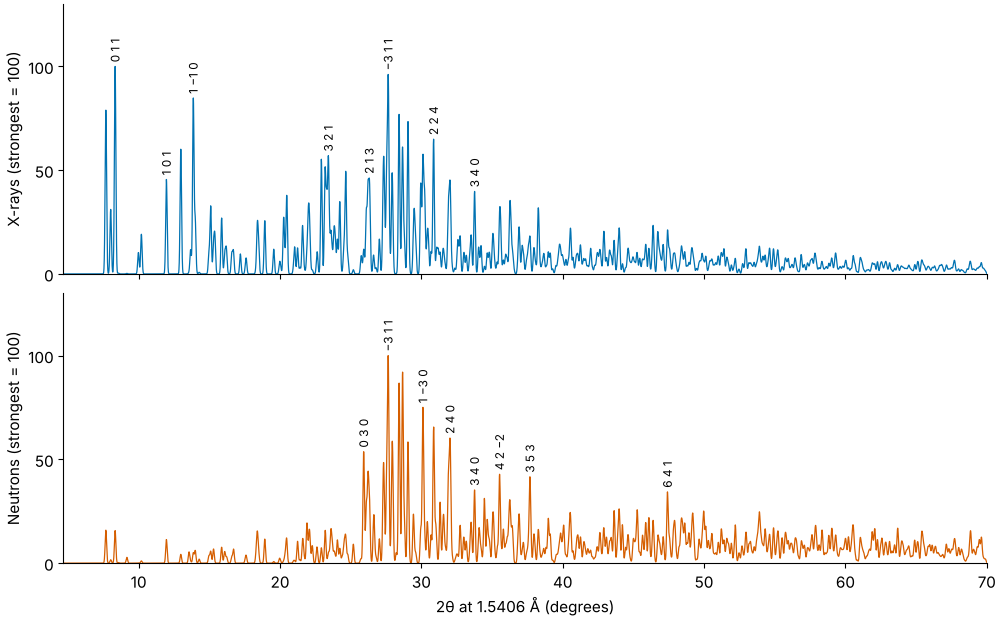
The calculated powder pattern of S7, for X-rays (top) and neutrons (bottom). Lines are given a full width of 0.12°, and some strong peaks are labelled, in the conventional cell of S7, by the reflection that adds the most at their top.

### Polymorph S7

DFT's static cell, in P1, has a = 11.809, b = 12.460 and c = 12.966 Å, with α = 62.5°, β = 88.3° and γ = 68.8°. The thermal strain comes from the learned potential's phonons in twelve strained cells. To first order it is the elastic compliance times Σ E·γ/V, where E is a mode's energy with its zero-point part, γ its Grüneisen tensor and V the volume. At 300 K that gives 1.41%, 1.11% and 1.10% along a, b and c. The cell then has a = 11.975, b = 12.598 and c = 13.109 Å, with α = 62.7°, β = 88.0° and γ = 68.7°, which is 3.9% larger in volume. The fractional coordinates are left as DFT's.

#### Thermal motion

An atom of mass m has U = Σ E·e·e*/(m·ω²), averaged over the mesh's wave vectors and summed over the branches, where E is a mode's energy with its zero-point part and e the atom's part of its eigenvector. These come from the learned potential's harmonic phonons, on a mesh of 6×8×6. A finite mesh misses a little of the longest waves' motion. At 300 K the distinct sites have the following, in Å², with B = 8π²U for the mean.

| Element and Wyckoff letter | x | y | z | Least U | Middle | Greatest | Mean U | B |
| --- | --- | --- | --- | --- | --- | --- | --- | --- |
| F a | 0.6098 | 0.4846 | 0.6673 | 0.0348 | 0.0358 | 0.0434 | 0.0380 | 3.00 |
| F a | 0.0073 | 0.7832 | 0.2660 | 0.0250 | 0.0367 | 0.0590 | 0.0402 | 3.17 |
| F a | 0.6140 | 0.2292 | 0.5773 | 0.0387 | 0.0522 | 0.0855 | 0.0588 | 4.64 |
| F a | 0.5673 | 0.0196 | 0.8666 | 0.0317 | 0.0363 | 0.0439 | 0.0373 | 2.94 |
| F a | 0.1934 | 0.4962 | 0.4252 | 0.0270 | 0.0288 | 0.0468 | 0.0342 | 2.70 |
| F a | 0.6849 | 0.6960 | 0.2666 | 0.0317 | 0.0370 | 0.0754 | 0.0480 | 3.79 |
| F a | 0.3440 | 0.1935 | 0.6810 | 0.0260 | 0.0353 | 0.0409 | 0.0341 | 2.69 |
| F a | 0.1736 | 0.7441 | 0.7251 | 0.0281 | 0.0411 | 0.0684 | 0.0458 | 3.62 |
| F a | 0.4296 | 0.6015 | 0.4270 | 0.0253 | 0.0334 | 0.0475 | 0.0354 | 2.80 |
| Cl a | 0.7784 | 0.1653 | 0.1112 | 0.0365 | 0.0372 | 0.0825 | 0.0521 | 4.11 |
| Cl a | 0.2004 | 0.5532 | 0.0479 | 0.0305 | 0.0368 | 0.0418 | 0.0363 | 2.87 |
| Cl a | 0.3728 | 0.2712 | 0.3563 | 0.0348 | 0.0622 | 0.1656 | 0.0875 | 6.91 |
| Cl a | 0.2682 | 0.0017 | 0.5979 | 0.0303 | 0.0411 | 0.1281 | 0.0665 | 5.25 |
| Cl a | 0.8363 | 0.8420 | 0.6573 | 0.0390 | 0.0454 | 0.0810 | 0.0551 | 4.35 |
| Cl a | 0.8936 | 0.8819 | 0.9831 | 0.0319 | 0.0602 | 0.0788 | 0.0570 | 4.50 |
| Cl a | 0.9216 | 0.5423 | 0.5142 | 0.0249 | 0.0487 | 0.0557 | 0.0431 | 3.41 |
| Cl a | 0.5850 | 0.8291 | 0.4881 | 0.0354 | 0.0483 | 0.0582 | 0.0473 | 3.74 |
| Cl a | 0.0643 | 0.2522 | 0.9131 | 0.0383 | 0.0468 | 0.0583 | 0.0478 | 3.77 |
| Cl a | 0.4859 | 0.0811 | 0.1291 | 0.0295 | 0.0347 | 0.0543 | 0.0395 | 3.12 |
| Cl a | 0.8955 | 0.5084 | 0.0178 | 0.0353 | 0.0371 | 0.0441 | 0.0388 | 3.07 |
| Cl a | 0.1914 | 0.9370 | 0.3211 | 0.0357 | 0.0469 | 0.0564 | 0.0464 | 3.66 |
| Cl a | 0.9265 | 0.1520 | 0.6597 | 0.0470 | 0.0577 | 0.0659 | 0.0569 | 4.49 |
| Cl a | 0.5512 | 0.6155 | 0.8880 | 0.0467 | 0.0483 | 0.0562 | 0.0504 | 3.98 |
| Cl a | 0.5893 | 0.4545 | 0.2279 | 0.0409 | 0.0512 | 0.0627 | 0.0516 | 4.07 |
| Cl a | 0.3093 | 0.8757 | 0.0458 | 0.0275 | 0.0307 | 0.0397 | 0.0326 | 2.57 |
| Cl a | 0.0048 | 0.2564 | 0.3637 | 0.0319 | 0.0402 | 0.0502 | 0.0408 | 3.22 |
| Cl a | 0.3649 | 0.4077 | 0.8031 | 0.0292 | 0.0382 | 0.0539 | 0.0404 | 3.19 |
| K a | 0.1468 | 0.2911 | 0.5466 | 0.0259 | 0.0305 | 0.0536 | 0.0367 | 2.90 |
| K a | 0.3529 | 0.1329 | 0.8970 | 0.0251 | 0.0323 | 0.0369 | 0.0315 | 2.48 |
| K a | 0.0465 | 0.9784 | 0.1121 | 0.0277 | 0.0334 | 0.0466 | 0.0359 | 2.84 |
| K a | 0.4542 | 0.8185 | 0.2808 | 0.0249 | 0.0322 | 0.0472 | 0.0348 | 2.75 |
| K a | 0.4015 | 0.3883 | 0.5663 | 0.0238 | 0.0336 | 0.0578 | 0.0384 | 3.03 |
| Rb a | 0.4797 | 0.3667 | 0.0549 | 0.0315 | 0.0339 | 0.0816 | 0.0490 | 3.87 |
| Rb a | 0.7581 | 0.8659 | 0.2832 | 0.0302 | 0.0426 | 0.0747 | 0.0492 | 3.88 |
| Rb a | 0.1594 | 0.8535 | 0.8598 | 0.0310 | 0.0360 | 0.0422 | 0.0364 | 2.87 |
| Rb a | 0.0468 | 0.9500 | 0.5252 | 0.0280 | 0.0387 | 0.0465 | 0.0377 | 2.98 |
| Rb a | 0.3071 | 0.6036 | 0.2486 | 0.0258 | 0.0319 | 0.0571 | 0.0383 | 3.02 |
| Rb a | 0.6843 | 0.4790 | 0.4714 | 0.0289 | 0.0354 | 0.0398 | 0.0347 | 2.74 |
| Cs a | 0.7871 | 0.5519 | 0.7415 | 0.0306 | 0.0359 | 0.0396 | 0.0354 | 2.79 |
| Cs a | 0.9736 | 0.5817 | 0.2367 | 0.0265 | 0.0300 | 0.0717 | 0.0427 | 3.37 |
| Cs a | 0.1950 | 0.2395 | 0.1631 | 0.0330 | 0.0372 | 0.0532 | 0.0411 | 3.25 |
| Cs a | 0.6306 | 0.7545 | 0.0344 | 0.0287 | 0.0390 | 0.0443 | 0.0373 | 2.95 |
| Cs a | 0.6708 | 0.2061 | 0.8222 | 0.0274 | 0.0327 | 0.0516 | 0.0372 | 2.94 |
| Au a | 0.8359 | 0.3361 | 0.0705 | 0.0267 | 0.0304 | 0.0383 | 0.0318 | 2.51 |
| Au a | 0.4834 | 0.0501 | 0.4237 | 0.0343 | 0.0403 | 0.0695 | 0.0480 | 3.79 |
| Au a | 0.8614 | 0.8622 | 0.8204 | 0.0311 | 0.0326 | 0.0766 | 0.0468 | 3.69 |
| Au a | 0.9962 | 0.2006 | 0.7873 | 0.0294 | 0.0323 | 0.0566 | 0.0395 | 3.12 |
| Au a | 0.4174 | 0.8088 | 0.7373 | 0.0304 | 0.0320 | 0.0655 | 0.0426 | 3.37 |
| Au a | 0.7995 | 0.3485 | 0.2893 | 0.0252 | 0.0330 | 0.0455 | 0.0346 | 2.73 |
| Tl a | 0.6830 | 0.1468 | 0.4482 | 0.0349 | 0.0396 | 0.0691 | 0.0479 | 3.78 |
| Tl a | 0.5279 | 0.0259 | 0.6865 | 0.0302 | 0.0334 | 0.0384 | 0.0340 | 2.68 |
| Tl a | 0.0982 | 0.6715 | 0.4679 | 0.0262 | 0.0364 | 0.0507 | 0.0378 | 2.98 |
| Tl a | 0.1127 | 0.5695 | 0.8186 | 0.0273 | 0.0369 | 0.0440 | 0.0361 | 2.85 |
| Tl a | 0.4033 | 0.6556 | 0.6035 | 0.0262 | 0.0389 | 0.0416 | 0.0355 | 2.81 |

| T (K) | Mean U of F | Mean U of Cl | Mean U of K | Mean U of Rb | Mean U of Cs | Mean U of Au | Mean U of Tl |
| --- | --- | --- | --- | --- | --- | --- | --- |
| 0 | 0.0063 | 0.0052 | 0.0045 | 0.0035 | 0.0029 | 0.0024 | 0.0023 |
| 100 | 0.0154 | 0.0174 | 0.0127 | 0.0140 | 0.0132 | 0.0137 | 0.0129 |
| 200 | 0.0281 | 0.0333 | 0.0239 | 0.0274 | 0.0259 | 0.0271 | 0.0256 |
| 300 | 0.0413 | 0.0494 | 0.0355 | 0.0409 | 0.0388 | 0.0405 | 0.0383 |
| 400 | 0.0547 | 0.0657 | 0.0471 | 0.0544 | 0.0516 | 0.0540 | 0.0510 |
| 600 | 0.0816 | 0.0983 | 0.0704 | 0.0815 | 0.0774 | 0.0810 | 0.0764 |
| 900 | 0.1221 | 0.1473 | 0.1054 | 0.1222 | 0.1160 | 0.1214 | 0.1146 |

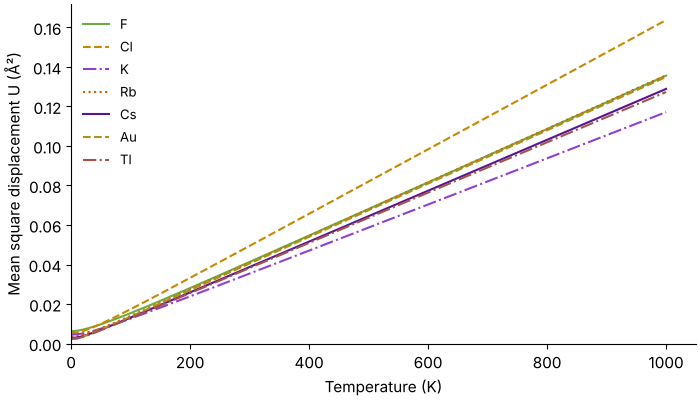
The harmonic mean square displacement along one direction in S7, averaged over directions and over each element's atoms. What remains at 0 K is zero-point motion.

#### The strongest X-ray line, worked through

For 0 1 1, d = 10.5989 Å, so 2θ = 8.34° and sin θ/λ = 0.0472 per Å. Each element's sum is over its atoms in the calculated cell of 54, and holds their phases and thermal factors.

| Element | f (electrons) | Sum, real part | Imaginary part |
| --- | --- | --- | --- |
| F | 8.84 | 5.155 | −1.505 |
| Cl | 16.56 | −3.174 | 0.232 |
| K | 18.28 | 4.088 | 0.176 |
| Rb | 36.07 | 0.045 | −0.647 |
| Cs | 53.68 | 0.550 | −0.164 |
| Au | 78.05 | −2.819 | −1.304 |
| Tl | 79.93 | −1.229 | 0.876 |

Adding f times each sum gives |F| = 230.3 electrons. The line's strength is |F|² times the number of equivalent reflections, 2, times the Lorentz and polarisation factor (1 + cos²2θ)/(sin²θ·cos θ) = 375.7. Neutrons have the same form without the factor 1 + cos²2θ.

#### Lines

From 2θ = 3.1° to 70°, 972 distinct reflections reach 1% of the strongest for X-rays or for neutrons. These are the 150 strongest. Reflections that overlap are listed apart.

| h k l | d (Å) | 2θ (°) | Equivalents | X-ray F (electrons) | X-ray strength (strongest = 100) | Neutron F (fm) | Neutron strength (strongest = 100) |
| --- | --- | --- | --- | --- | --- | --- | --- |
| 0 0 1 | 11.5050 | 7.68 | 2 | 188.4 | 79.0 | 18.8 | 16.9 |
| 1 0 0 | 11.0138 | 8.02 | 2 | 123.5 | 31.1 | 6.3 | 1.7 |
| 0 1 1 | 10.5989 | 8.34 | 2 | 230.3 | 100.0 | 20.3 | 16.7 |
| 1 1 1 | 8.8547 | 9.98 | 2 | 88.7 | 10.3 | 1.9 | 0.1 |
| 1 0 −1 | 8.6725 | 10.19 | 2 | 123.3 | 19.1 | 6.5 | 1.1 |
| 1 0 1 | 7.3919 | 11.96 | 2 | 223.8 | 45.6 | 24.7 | 12.1 |
| −1 1 1 | 6.8141 | 12.98 | 2 | 279.3 | 60.1 | 16.4 | 4.5 |
| 1 1 −1 | 6.4704 | 13.67 | 2 | 129.3 | 11.6 | 7.4 | 0.8 |
| 1 −1 0 | 6.3818 | 13.87 | 2 | 353.2 | 84.1 | 18.8 | 5.2 |
| 0 1 −1 | 6.3196 | 14.00 | 2 | 195.5 | 25.3 | 21.0 | 6.4 |
| 2 1 0 | 5.9129 | 14.97 | 2 | 128.6 | 9.5 | 16.9 | 3.6 |
| 0 2 1 | 5.8641 | 15.10 | 2 | 238.8 | 32.3 | 21.9 | 6.0 |
| 1 1 2 | 5.7877 | 15.30 | 2 | 154.8 | 13.2 | 24.4 | 7.3 |
| 0 0 2 | 5.7525 | 15.39 | 2 | 178.3 | 17.3 | 3.3 | 0.1 |
| 1 2 0 | 5.5799 | 15.87 | 2 | 229.4 | 26.9 | 26.9 | 8.2 |
| 1 0 −2 | 5.4671 | 16.20 | 2 | 149.2 | 10.9 | 12.5 | 1.7 |
| 1 2 2 | 5.3400 | 16.59 | 2 | 142.3 | 9.5 | 17.7 | 3.2 |
| 0 2 0 | 5.1528 | 17.19 | 2 | 148.9 | 9.6 | 0.3 | 0.0 |
| 2 2 0 | 4.8191 | 18.40 | 2 | 239.8 | 21.7 | 40.8 | 14.1 |
| 1 0 2 | 4.7963 | 18.48 | 2 | 185.7 | 12.9 | 24.4 | 5.0 |
| 2 0 1 | 4.6862 | 18.92 | 2 | 268.3 | 25.7 | 39.2 | 12.3 |
| −1 2 1 | 4.5356 | 19.56 | 2 | 189.1 | 11.9 | 10.3 | 0.8 |
| 1 1 −2 | 4.3804 | 20.26 | 2 | 292.1 | 26.5 | 11.7 | 1.0 |
| 2 0 −2 | 4.3363 | 20.46 | 2 | 225.5 | 15.4 | 39.5 | 10.7 |
| 1 2 −1 | 4.3312 | 20.49 | 2 | 238.8 | 17.3 | 13.1 | 1.2 |
| 2 −1 0 | 4.2190 | 21.04 | 2 | 206.1 | 12.2 | 11.8 | 0.9 |
| 0 2 3 | 4.1796 | 21.24 | 2 | 211.3 | 12.5 | 41.8 | 11.2 |
| 1 3 2 | 4.1129 | 21.59 | 2 | 264.5 | 19.0 | 19.1 | 2.3 |
| 1 2 3 | 4.1097 | 21.61 | 2 | 124.5 | 4.2 | 40.0 | 9.9 |
| −1 1 3 | 4.0545 | 21.90 | 2 | 183.2 | 8.8 | 57.4 | 19.9 |
| 0 2 −1 | 4.0372 | 22.00 | 2 | 296.7 | 23.0 | 22.7 | 3.1 |
| 2 2 −1 | 4.0243 | 22.07 | 2 | 264.7 | 18.2 | 46.6 | 12.9 |
| 0 3 2 | 3.8764 | 22.92 | 2 | 480.2 | 55.3 | 37.7 | 7.9 |
| 0 0 3 | 3.8350 | 23.17 | 2 | 316.6 | 23.5 | 19.7 | 2.1 |
| 0 3 1 | 3.8323 | 23.19 | 2 | 263.9 | 16.3 | 25.5 | 3.5 |
| 2 3 2 | 3.8301 | 23.20 | 2 | 207.8 | 10.1 | 46.0 | 11.4 |
| 1 0 −3 | 3.8145 | 23.30 | 2 | 378.9 | 33.3 | 12.3 | 0.8 |
| 3 2 1 | 3.7955 | 23.42 | 2 | 477.4 | 52.2 | 29.1 | 4.5 |
| 3 1 1 | 3.7818 | 23.51 | 2 | 213.3 | 10.4 | 25.9 | 3.5 |
| 3 2 0 | 3.7665 | 23.60 | 2 | 280.1 | 17.7 | 54.4 | 15.5 |
| −1 2 3 | 3.7328 | 23.82 | 2 | 291.5 | 18.8 | 31.8 | 5.2 |
| 1 3 0 | 3.7190 | 23.91 | 2 | 255.8 | 14.4 | 24.4 | 3.0 |
| 2 0 2 | 3.6959 | 24.06 | 2 | 275.6 | 16.5 | 48.5 | 11.8 |
| 3 0 0 | 3.6713 | 24.22 | 2 | 297.5 | 18.9 | 17.2 | 1.5 |
| 3 0 −1 | 3.6701 | 24.23 | 2 | 273.5 | 16.0 | 35.1 | 6.1 |
| 2 −1 1 | 3.6082 | 24.65 | 2 | 474.6 | 46.4 | 48.6 | 11.4 |
| 0 3 3 | 3.5330 | 25.19 | 2 | 101.6 | 2.0 | 45.9 | 9.7 |
| −2 2 1 | 3.4375 | 25.90 | 2 | 67.4 | 0.8 | 62.4 | 17.0 |
| 0 3 0 | 3.4352 | 25.92 | 2 | 205.9 | 7.9 | 82.0 | 29.3 |
| −2 1 3 | 3.4310 | 25.95 | 2 | 141.9 | 3.7 | 57.2 | 14.2 |
| 2 0 −3 | 3.4110 | 26.10 | 2 | 350.2 | 22.4 | 66.5 | 19.0 |
| 2 3 3 | 3.3953 | 26.23 | 2 | 423.5 | 32.4 | 97.1 | 40.2 |
| 2 1 3 | 3.3824 | 26.33 | 2 | 451.0 | 36.5 | 83.0 | 29.1 |
| 3 0 1 | 3.3472 | 26.61 | 2 | 208.0 | 7.6 | 48.3 | 9.7 |
| 1 2 −2 | 3.3407 | 26.66 | 2 | 95.5 | 1.6 | 55.0 | 12.5 |
| 3 1 2 | 3.2964 | 27.03 | 2 | 314.6 | 16.8 | 55.7 | 12.5 |
| 3 3 2 | 3.2667 | 27.28 | 2 | 309.3 | 15.9 | 51.5 | 10.5 |
| 0 2 4 | 3.2618 | 27.32 | 2 | 399.9 | 26.5 | 90.6 | 32.4 |
| 3 1 −2 | 3.2571 | 27.36 | 2 | 325.9 | 17.6 | 57.4 | 13.0 |
| −1 3 1 | 3.2528 | 27.40 | 2 | 304.5 | 15.3 | 39.3 | 6.0 |
| 1 1 −3 | 3.2367 | 27.54 | 2 | 320.7 | 16.8 | 40.6 | 6.4 |
| 2 2 −2 | 3.2352 | 27.55 | 2 | 435.5 | 30.9 | 98.6 | 37.7 |
| −3 1 1 | 3.2230 | 27.66 | 2 | 742.9 | 89.1 | 161.1 | 100.0 |
| 3 3 0 | 3.2127 | 27.75 | 2 | 261.0 | 10.9 | 40.5 | 6.3 |
| 0 1 4 | 3.1941 | 27.91 | 2 | 377.8 | 22.6 | 96.4 | 35.2 |
| 2 −2 0 | 3.1909 | 27.94 | 2 | 358.0 | 20.3 | 34.1 | 4.4 |
| 1 2 4 | 3.1869 | 27.97 | 2 | 267.5 | 11.3 | 97.0 | 35.5 |
| −1 3 3 | 3.1383 | 28.42 | 2 | 342.8 | 17.9 | 53.7 | 10.5 |
| 1 3 −1 | 3.1379 | 28.42 | 2 | 581.0 | 51.4 | 140.4 | 72.1 |
| 2 3 −1 | 3.1143 | 28.64 | 2 | 253.9 | 9.7 | 76.6 | 21.1 |
| −3 1 2 | 3.1105 | 28.68 | 2 | 546.7 | 44.7 | 145.9 | 76.5 |
| 2 4 2 | 3.0986 | 28.79 | 2 | 277.2 | 11.4 | 65.2 | 15.2 |
| −1 2 4 | 3.0713 | 29.05 | 2 | 669.4 | 65.2 | 123.9 | 53.9 |
| 1 3 4 | 3.0662 | 29.10 | 2 | 260.9 | 9.9 | 44.4 | 6.9 |
| 2 4 1 | 3.0323 | 29.43 | 2 | 262.7 | 9.8 | 73.9 | 18.7 |
| 1 4 1 | 3.0275 | 29.48 | 2 | 298.4 | 12.5 | 17.3 | 1.0 |
| 1 1 4 | 3.0236 | 29.52 | 2 | 325.8 | 14.9 | 27.1 | 2.5 |
| 1 4 3 | 3.0152 | 29.60 | 2 | 286.9 | 11.5 | 37.3 | 4.7 |
| 2 −1 2 | 2.9808 | 29.95 | 2 | 389.4 | 20.7 | 40.2 | 5.4 |
| 3 2 3 | 2.9801 | 29.96 | 2 | 406.7 | 22.5 | 59.6 | 11.8 |
| 1 −3 0 | 2.9661 | 30.10 | 2 | 566.3 | 43.2 | 140.0 | 64.3 |
| 4 1 0 | 2.9651 | 30.11 | 2 | 272.4 | 10.0 | 64.0 | 13.4 |
| 4 2 0 | 2.9565 | 30.21 | 2 | 390.5 | 20.4 | 59.8 | 11.7 |
| 3 3 3 | 2.9516 | 30.26 | 2 | 318.8 | 13.5 | 34.9 | 4.0 |
| 2 0 3 | 2.9363 | 30.42 | 2 | 206.3 | 5.6 | 70.7 | 16.1 |
| 0 3 −1 | 2.9298 | 30.49 | 2 | 326.4 | 14.0 | 36.7 | 4.3 |
| 3 2 −2 | 2.9115 | 30.68 | 2 | 285.7 | 10.6 | 67.1 | 14.2 |
| 1 0 −4 | 2.8975 | 30.83 | 2 | 360.3 | 16.6 | 66.6 | 13.9 |
| 4 1 −1 | 2.8946 | 30.87 | 2 | 411.5 | 21.6 | 60.7 | 11.6 |
| 2 2 4 | 2.8938 | 30.87 | 2 | 455.0 | 26.4 | 110.9 | 38.5 |
| 2 3 4 | 2.8816 | 31.01 | 2 | 15.0 | 0.0 | 73.0 | 16.5 |
| 0 4 3 | 2.8651 | 31.19 | 2 | 293.7 | 10.8 | 15.9 | 0.8 |
| 3 4 2 | 2.8536 | 31.32 | 2 | 283.1 | 9.9 | 100.3 | 30.6 |
| 1 −1 3 | 2.8368 | 31.51 | 2 | 257.3 | 8.1 | 58.4 | 10.3 |
| −2 1 4 | 2.8312 | 31.58 | 2 | 185.4 | 4.2 | 67.1 | 13.5 |
| 4 3 1 | 2.8031 | 31.90 | 2 | 256.8 | 7.8 | 64.8 | 12.3 |
| 3 −1 1 | 2.8014 | 31.92 | 2 | 343.3 | 14.0 | 70.7 | 14.7 |
| 4 2 −1 | 2.7941 | 32.01 | 2 | 412.5 | 20.1 | 98.2 | 28.2 |
| 2 4 0 | 2.7900 | 32.05 | 2 | 468.3 | 25.8 | 114.0 | 37.9 |
| 3 1 −3 | 2.7462 | 32.58 | 2 | 301.1 | 10.3 | 28.2 | 2.2 |
| 4 3 0 | 2.7327 | 32.74 | 2 | 339.0 | 12.9 | 68.1 | 13.0 |
| 4 1 −2 | 2.6719 | 33.51 | 2 | 280.9 | 8.4 | 67.4 | 12.2 |
| 2 4 4 | 2.6700 | 33.54 | 2 | 303.9 | 9.9 | 53.9 | 7.8 |
| 3 4 0 | 2.6527 | 33.76 | 2 | 584.8 | 36.0 | 113.7 | 34.2 |
| 2 2 −3 | 2.6312 | 34.05 | 2 | 338.0 | 11.8 | 61.3 | 9.8 |
| 2 3 −2 | 2.6264 | 34.11 | 2 | 146.4 | 2.2 | 67.9 | 12.0 |
| 4 1 2 | 2.6007 | 34.46 | 2 | 97.6 | 1.0 | 104.6 | 27.9 |
| 4 0 1 | 2.5866 | 34.65 | 2 | 308.3 | 9.5 | 91.0 | 20.9 |
| 3 −2 0 | 2.5547 | 35.10 | 2 | 340.6 | 11.2 | 83.6 | 17.2 |
| 4 2 −2 | 2.5248 | 35.53 | 2 | 479.5 | 21.6 | 132.5 | 42.4 |
| 4 4 1 | 2.5195 | 35.60 | 2 | 450.5 | 19.0 | 50.1 | 6.0 |
| −1 4 1 | 2.5059 | 35.80 | 2 | 162.6 | 2.4 | 75.1 | 13.4 |
| 0 1 −4 | 2.4802 | 36.19 | 2 | 137.0 | 1.7 | 75.9 | 13.4 |
| −2 3 4 | 2.4760 | 36.25 | 2 | 421.0 | 16.0 | 64.1 | 9.6 |
| 3 0 3 | 2.4640 | 36.44 | 2 | 246.9 | 5.4 | 65.1 | 9.8 |
| −1 4 4 | 2.4380 | 36.84 | 2 | 256.5 | 5.7 | 66.2 | 9.9 |
| −1 3 5 | 2.4326 | 36.92 | 2 | 351.9 | 10.7 | 74.8 | 12.6 |
| 3 5 2 | 2.4202 | 37.12 | 2 | 346.2 | 10.2 | 34.2 | 2.6 |
| 3 5 3 | 2.3860 | 37.67 | 2 | 368.4 | 11.2 | 127.6 | 35.2 |
| 2 2 5 | 2.3818 | 37.74 | 2 | 145.3 | 1.7 | 70.2 | 10.6 |
| 0 4 5 | 2.3692 | 37.95 | 2 | 346.8 | 9.8 | 73.8 | 11.6 |
| 2 4 5 | 2.3505 | 38.26 | 2 | 441.7 | 15.6 | 62.4 | 8.2 |
| −2 2 5 | 2.3481 | 38.30 | 2 | 345.5 | 9.5 | 34.0 | 2.4 |
| 4 1 3 | 2.3090 | 38.98 | 2 | 304.5 | 7.1 | 92.0 | 17.2 |
| 0 0 5 | 2.3010 | 39.12 | 2 | 358.4 | 9.8 | 83.6 | 14.2 |
| 3 5 4 | 2.2604 | 39.85 | 2 | 356.4 | 9.3 | 65.1 | 8.3 |
| 5 2 2 | 2.2485 | 40.07 | 2 | 215.9 | 3.4 | 84.0 | 13.7 |
| −2 3 5 | 2.2256 | 40.50 | 2 | 312.7 | 6.9 | 77.9 | 11.5 |
| 0 5 1 | 2.2217 | 40.57 | 2 | 379.0 | 10.1 | 69.0 | 9.0 |
| 1 2 −4 | 2.1951 | 41.09 | 2 | 292.1 | 5.8 | 78.2 | 11.3 |
| 3 2 5 | 2.1506 | 41.98 | 2 | 425.8 | 11.8 | 58.0 | 6.0 |
| 0 3 −3 | 2.1065 | 42.90 | 2 | 423.8 | 11.1 | 35.1 | 2.1 |
| −1 3 6 | 2.1064 | 42.90 | 2 | 248.2 | 3.8 | 85.7 | 12.6 |
| 2 6 2 | 2.0734 | 43.62 | 2 | 341.0 | 6.9 | 80.1 | 10.7 |
| 2 1 −5 | 2.0726 | 43.64 | 2 | 305.3 | 5.6 | 77.3 | 10.0 |
| 2 6 4 | 2.0565 | 44.00 | 2 | 447.9 | 11.7 | 110.2 | 20.0 |
| 0 1 −5 | 2.0471 | 44.21 | 2 | 120.8 | 0.8 | 84.5 | 11.6 |
| −1 4 6 | 2.0009 | 45.29 | 2 | 215.7 | 2.6 | 100.7 | 15.9 |
| 6 3 1 | 1.9773 | 45.86 | 2 | 296.3 | 4.7 | 81.8 | 10.2 |
| 5 0 2 | 1.9561 | 46.38 | 2 | 401.1 | 8.4 | 83.0 | 10.3 |
| 5 3 4 | 1.9554 | 46.40 | 2 | 432.1 | 9.7 | 63.2 | 6.0 |
| 6 1 0 | 1.9432 | 46.71 | 2 | 504.4 | 13.0 | 47.7 | 3.4 |
| 6 4 1 | 1.9165 | 47.40 | 2 | 463.9 | 10.6 | 133.0 | 25.5 |
| −3 1 6 | 1.8804 | 48.36 | 2 | 296.2 | 4.1 | 86.0 | 10.3 |
| 0 6 5 | 1.8706 | 48.63 | 2 | 386.4 | 7.0 | 105.4 | 15.3 |
| −5 2 1 | 1.8518 | 49.16 | 2 | 313.7 | 4.5 | 93.3 | 11.8 |
| 3 −2 3 | 1.8501 | 49.21 | 2 | 302.9 | 4.2 | 101.5 | 14.0 |
| 5 5 −1 | 1.8122 | 50.31 | 2 | 111.0 | 0.5 | 83.3 | 9.1 |
| 1 7 4 | 1.7506 | 52.21 | 2 | 421.3 | 7.0 | 123.9 | 18.9 |
| 7 1 −4 | 1.4938 | 62.09 | 2 | 292.6 | 2.3 | 100.4 | 9.4 |

### Limits

As a test, six supercells were drawn from the harmonic phonons' own distribution of displacements, with zero-point motion. This is the rms force that the harmonic constants miss in them, as a share of the whole, at the first of 100, 300 and 600 K where it passes 40%. The test's supercell is smaller than the phonons', and has harmonic constants of its own. A large share need not shift an element's mean frequency much.

| T (K) | All atoms of S7 | F | Cl | K | Rb | Cs | Au | Tl |
| --- | --- | --- | --- | --- | --- | --- | --- | --- |
| 300 | 46% | 47% | 48% | 48% | 57% | 50% | 37% | 37% |

Texture, absorption, anomalous scattering and diffuse scattering are left out. In S7 46% of the rms force at 300 K isn't harmonic, so its values at that temperature and above are rough. No separate long-range electric term is added to the phonons, so the splitting of longitudinal from transverse optical modes is missing at Γ and rough near it.

## Local structure and the atoms' vibrations of polymorph S7

The phonons here are calculated in the learned interatomic potential that was used for the structure search.

Total scattering and X-ray absorption fine structure see distances between atoms, blurred by vibration. Neighbours tend to move together, so the blur is less than their separate motions would give. For two atoms joined by the unit vector d, the mean square relative displacement is σ² = d·U₁·d + d·U₂·d − 2⟨(d·u₁)(d·u₂)⟩, where U is an atom's own mean square displacement and the last term is summed over all the phonons with their phases.

### Polymorph S7

The phonons are the learned potential's, from a supercell of 1512 atoms and a mesh of 6×8×6 wave vectors. Distances are those of its static structure, with no thermal expansion.

#### Near contacts

Each row is a set of contacts that symmetry makes equal, in the first shell of its two elements. Two elements are listed if their shortest distance is within 1.25 times the larger of their nearest-neighbour distances. A shell ends at the widest gap in their distances that begins within 1.35 times the shortest. σ² is in Å². The last column is the share of the two atoms' separate motion at 300 K that their moving together removes.

| Pair | Length (Å) | In the primitive cell | σ² at 20 K | σ² at 100 K | σ² at 200 K | σ² at 300 K | σ² at 450 K | σ² at 600 K | Correlation |
| --- | --- | --- | --- | --- | --- | --- | --- | --- | --- |
| K–F | 2.497 | 1 | 0.0054 | 0.0061 | 0.0084 | 0.0114 | 0.0163 | 0.0213 | 80% |
| K–F | 2.518 | 1 | 0.0058 | 0.0065 | 0.0091 | 0.0124 | 0.0178 | 0.0233 | 80% |
| K–F | 2.523 | 1 | 0.0058 | 0.0066 | 0.0094 | 0.0129 | 0.0185 | 0.0242 | 77% |
| K–F | 2.536 | 1 | 0.0059 | 0.0068 | 0.0097 | 0.0133 | 0.0192 | 0.0252 | 84% |
| K–F | 2.539 | 1 | 0.0063 | 0.0071 | 0.0102 | 0.0141 | 0.0203 | 0.0267 | 79% |
| K–F | 2.556 | 1 | 0.0061 | 0.0070 | 0.0102 | 0.0141 | 0.0202 | 0.0266 | 78% |
| K–F | 2.561 | 1 | 0.0059 | 0.0070 | 0.0102 | 0.0141 | 0.0203 | 0.0266 | 73% |
| K–F | 2.596 | 1 | 0.0067 | 0.0085 | 0.0130 | 0.0182 | 0.0264 | 0.0348 | 69% |
| K–F | 2.600 | 1 | 0.0066 | 0.0082 | 0.0124 | 0.0174 | 0.0253 | 0.0333 | 66% |
| K–F | 2.615 | 1 | 0.0071 | 0.0087 | 0.0133 | 0.0187 | 0.0272 | 0.0359 | 73% |
| K–F | 2.641 | 1 | 0.0088 | 0.0123 | 0.0204 | 0.0293 | 0.0431 | 0.0571 | 76% |
| Rb–F | 2.605 | 1 | 0.0051 | 0.0059 | 0.0087 | 0.0120 | 0.0173 | 0.0227 | 83% |
| Rb–F | 2.632 | 1 | 0.0056 | 0.0067 | 0.0100 | 0.0140 | 0.0203 | 0.0267 | 81% |
| Rb–F | 2.641 | 1 | 0.0056 | 0.0067 | 0.0101 | 0.0141 | 0.0205 | 0.0270 | 82% |
| Rb–F | 2.663 | 1 | 0.0052 | 0.0064 | 0.0096 | 0.0134 | 0.0194 | 0.0256 | 78% |
| Rb–F | 2.691 | 1 | 0.0060 | 0.0072 | 0.0111 | 0.0156 | 0.0226 | 0.0299 | 76% |
| Rb–F | 2.746 | 1 | 0.0069 | 0.0094 | 0.0153 | 0.0219 | 0.0322 | 0.0425 | 75% |
| Rb–F | 2.756 | 1 | 0.0069 | 0.0091 | 0.0147 | 0.0209 | 0.0307 | 0.0406 | 75% |
| Rb–F | 2.763 | 1 | 0.0071 | 0.0099 | 0.0163 | 0.0233 | 0.0343 | 0.0454 | 64% |
| Rb–F | 2.770 | 1 | 0.0070 | 0.0107 | 0.0180 | 0.0259 | 0.0381 | 0.0505 | 62% |
| Rb–F | 3.146 | 1 | 0.0168 | 0.0420 | 0.0803 | 0.1194 | 0.1783 | 0.2374 | 0% |
| Cs–F | 2.770 | 1 | 0.0052 | 0.0065 | 0.0099 | 0.0139 | 0.0203 | 0.0267 | 79% |
| Cs–F | 2.819 | 1 | 0.0056 | 0.0071 | 0.0111 | 0.0157 | 0.0229 | 0.0302 | 77% |
| Cs–F | 2.850 | 1 | 0.0064 | 0.0086 | 0.0140 | 0.0200 | 0.0294 | 0.0389 | 74% |
| Cs–F | 2.855 | 1 | 0.0059 | 0.0078 | 0.0125 | 0.0177 | 0.0259 | 0.0343 | 72% |
| Cs–F | 2.874 | 1 | 0.0064 | 0.0090 | 0.0147 | 0.0211 | 0.0310 | 0.0410 | 71% |
| Cs–F | 2.921 | 1 | 0.0067 | 0.0097 | 0.0161 | 0.0231 | 0.0340 | 0.0451 | 64% |
| Cs–F | 3.069 | 1 | 0.0085 | 0.0178 | 0.0324 | 0.0476 | 0.0708 | 0.0940 | 50% |
| Cs–F | 3.107 | 1 | 0.0093 | 0.0191 | 0.0350 | 0.0515 | 0.0765 | 0.1017 | 35% |
| Cs–F | 3.423 | 1 | 0.0204 | 0.0678 | 0.1321 | 0.1972 | 0.2951 | 0.3932 | −32% |
| Tl–F | 2.280 | 1 | 0.0032 | 0.0034 | 0.0044 | 0.0057 | 0.0079 | 0.0103 | 90% |
| Tl–F | 2.307 | 1 | 0.0035 | 0.0039 | 0.0052 | 0.0070 | 0.0098 | 0.0128 | 93% |
| Tl–F | 2.329 | 1 | 0.0038 | 0.0041 | 0.0055 | 0.0073 | 0.0104 | 0.0135 | 90% |
| Tl–F | 2.353 | 1 | 0.0039 | 0.0043 | 0.0059 | 0.0080 | 0.0113 | 0.0148 | 89% |
| Tl–F | 2.357 | 1 | 0.0040 | 0.0044 | 0.0060 | 0.0082 | 0.0116 | 0.0152 | 89% |
| Tl–F | 2.373 | 1 | 0.0041 | 0.0047 | 0.0066 | 0.0090 | 0.0129 | 0.0169 | 87% |
| Tl–F | 2.395 | 1 | 0.0044 | 0.0051 | 0.0073 | 0.0101 | 0.0145 | 0.0191 | 87% |
| Tl–F | 2.646 | 1 | 0.0076 | 0.0125 | 0.0217 | 0.0317 | 0.0469 | 0.0622 | 56% |
| Tl–F | 2.860 | 1 | 0.0128 | 0.0284 | 0.0535 | 0.0793 | 0.1183 | 0.1574 | 31% |
| K–Cl | 2.977 | 1 | 0.0057 | 0.0071 | 0.0112 | 0.0159 | 0.0233 | 0.0308 | 83% |
| K–Cl | 3.062 | 1 | 0.0062 | 0.0085 | 0.0140 | 0.0201 | 0.0295 | 0.0391 | 79% |
| K–Cl | 3.097 | 1 | 0.0066 | 0.0093 | 0.0156 | 0.0225 | 0.0332 | 0.0440 | 70% |
| K–Cl | 3.098 | 1 | 0.0062 | 0.0089 | 0.0149 | 0.0214 | 0.0315 | 0.0418 | 61% |
| K–Cl | 3.120 | 1 | 0.0062 | 0.0101 | 0.0173 | 0.0251 | 0.0371 | 0.0492 | 65% |
| K–Cl | 3.141 | 1 | 0.0070 | 0.0102 | 0.0174 | 0.0252 | 0.0372 | 0.0493 | 59% |
| K–Cl | 3.148 | 1 | 0.0075 | 0.0117 | 0.0204 | 0.0297 | 0.0440 | 0.0584 | 66% |
| K–Cl | 3.159 | 1 | 0.0069 | 0.0103 | 0.0175 | 0.0254 | 0.0376 | 0.0498 | 55% |
| K–Cl | 3.163 | 1 | 0.0075 | 0.0119 | 0.0209 | 0.0304 | 0.0450 | 0.0597 | 71% |
| K–Cl | 3.169 | 1 | 0.0072 | 0.0111 | 0.0192 | 0.0279 | 0.0413 | 0.0548 | 56% |
| K–Cl | 3.177 | 1 | 0.0078 | 0.0121 | 0.0212 | 0.0309 | 0.0458 | 0.0608 | 56% |
| K–Cl | 3.183 | 1 | 0.0067 | 0.0114 | 0.0199 | 0.0289 | 0.0428 | 0.0568 | 61% |
| K–Cl | 3.192 | 1 | 0.0074 | 0.0115 | 0.0199 | 0.0290 | 0.0429 | 0.0569 | 60% |
| K–Cl | 3.218 | 1 | 0.0074 | 0.0120 | 0.0210 | 0.0306 | 0.0453 | 0.0601 | 57% |
| K–Cl | 3.256 | 1 | 0.0082 | 0.0141 | 0.0252 | 0.0368 | 0.0547 | 0.0726 | 51% |
| K–Cl | 3.271 | 1 | 0.0084 | 0.0148 | 0.0265 | 0.0388 | 0.0576 | 0.0766 | 49% |
| K–Cl | 3.399 | 1 | 0.0107 | 0.0282 | 0.0535 | 0.0794 | 0.1185 | 0.1577 | 32% |
| K–Cl | 3.515 | 1 | 0.0120 | 0.0297 | 0.0562 | 0.0835 | 0.1246 | 0.1659 | 13% |
| K–Cl | 3.610 | 1 | 0.0222 | 0.0750 | 0.1469 | 0.2195 | 0.3287 | 0.4380 | −1% |
| K–Cl | 3.785 | 1 | 0.0155 | 0.0459 | 0.0888 | 0.1324 | 0.1979 | 0.2636 | 2% |
| Rb–Cl | 3.124 | 1 | 0.0048 | 0.0069 | 0.0115 | 0.0166 | 0.0245 | 0.0324 | 79% |
| Rb–Cl | 3.161 | 1 | 0.0049 | 0.0075 | 0.0128 | 0.0185 | 0.0273 | 0.0362 | 76% |
| Rb–Cl | 3.178 | 1 | 0.0052 | 0.0077 | 0.0131 | 0.0190 | 0.0281 | 0.0373 | 71% |
| Rb–Cl | 3.190 | 1 | 0.0052 | 0.0075 | 0.0127 | 0.0184 | 0.0272 | 0.0360 | 69% |
| Rb–Cl | 3.192 | 1 | 0.0051 | 0.0075 | 0.0127 | 0.0184 | 0.0271 | 0.0360 | 70% |
| Rb–Cl | 3.226 | 1 | 0.0052 | 0.0100 | 0.0179 | 0.0262 | 0.0389 | 0.0517 | 73% |
| Rb–Cl | 3.235 | 1 | 0.0058 | 0.0094 | 0.0165 | 0.0241 | 0.0357 | 0.0474 | 64% |
| Rb–Cl | 3.247 | 1 | 0.0060 | 0.0094 | 0.0166 | 0.0242 | 0.0358 | 0.0475 | 69% |
| Rb–Cl | 3.252 | 1 | 0.0057 | 0.0100 | 0.0179 | 0.0261 | 0.0388 | 0.0515 | 74% |
| Rb–Cl | 3.254 | 1 | 0.0059 | 0.0095 | 0.0168 | 0.0246 | 0.0364 | 0.0484 | 78% |
| Rb–Cl | 3.256 | 1 | 0.0055 | 0.0087 | 0.0151 | 0.0220 | 0.0326 | 0.0432 | 66% |
| Rb–Cl | 3.259 | 1 | 0.0059 | 0.0100 | 0.0178 | 0.0261 | 0.0387 | 0.0514 | 67% |
| Rb–Cl | 3.273 | 1 | 0.0059 | 0.0100 | 0.0178 | 0.0260 | 0.0386 | 0.0513 | 64% |
| Rb–Cl | 3.292 | 1 | 0.0070 | 0.0130 | 0.0238 | 0.0350 | 0.0520 | 0.0692 | 71% |
| Rb–Cl | 3.311 | 1 | 0.0065 | 0.0113 | 0.0204 | 0.0299 | 0.0445 | 0.0591 | 57% |
| Rb–Cl | 3.343 | 1 | 0.0066 | 0.0121 | 0.0220 | 0.0324 | 0.0481 | 0.0639 | 61% |
| Rb–Cl | 3.357 | 1 | 0.0069 | 0.0134 | 0.0246 | 0.0363 | 0.0539 | 0.0717 | 67% |
| Rb–Cl | 3.358 | 1 | 0.0067 | 0.0120 | 0.0218 | 0.0320 | 0.0476 | 0.0633 | 56% |
| Rb–Cl | 3.425 | 1 | 0.0067 | 0.0166 | 0.0313 | 0.0463 | 0.0691 | 0.0919 | 38% |
| Rb–Cl | 3.442 | 1 | 0.0080 | 0.0169 | 0.0315 | 0.0466 | 0.0694 | 0.0923 | 56% |
| Rb–Cl | 3.464 | 1 | 0.0073 | 0.0186 | 0.0352 | 0.0522 | 0.0779 | 0.1036 | 40% |
| Rb–Cl | 3.476 | 1 | 0.0099 | 0.0258 | 0.0494 | 0.0734 | 0.1097 | 0.1460 | 49% |
| Rb–Cl | 3.496 | 1 | 0.0087 | 0.0189 | 0.0354 | 0.0524 | 0.0782 | 0.1041 | 45% |
| Rb–Cl | 3.624 | 1 | 0.0096 | 0.0276 | 0.0531 | 0.0791 | 0.1181 | 0.1573 | 18% |
| Rb–Cl | 3.628 | 1 | 0.0130 | 0.0371 | 0.0719 | 0.1072 | 0.1604 | 0.2136 | 0% |
| Rb–Cl | 3.663 | 1 | 0.0094 | 0.0237 | 0.0452 | 0.0672 | 0.1003 | 0.1336 | 28% |
| Rb–Cl | 3.749 | 1 | 0.0114 | 0.0308 | 0.0593 | 0.0883 | 0.1320 | 0.1758 | 12% |
| Rb–Cl | 3.929 | 1 | 0.0261 | 0.1009 | 0.1993 | 0.2984 | 0.4471 | 0.5959 | −34% |
| Rb–Cl | 4.133 | 1 | 0.0141 | 0.0498 | 0.0976 | 0.1458 | 0.2182 | 0.2908 | −9% |
| Rb–Cl | 4.192 | 1 | 0.0091 | 0.0273 | 0.0526 | 0.0782 | 0.1169 | 0.1557 | 8% |
| Cs–Cl | 3.349 | 1 | 0.0056 | 0.0090 | 0.0160 | 0.0234 | 0.0347 | 0.0461 | 71% |
| Cs–Cl | 3.350 | 1 | 0.0049 | 0.0079 | 0.0137 | 0.0200 | 0.0296 | 0.0392 | 71% |
| Cs–Cl | 3.387 | 1 | 0.0057 | 0.0096 | 0.0171 | 0.0250 | 0.0371 | 0.0493 | 71% |
| Cs–Cl | 3.393 | 1 | 0.0054 | 0.0090 | 0.0159 | 0.0233 | 0.0346 | 0.0459 | 73% |
| Cs–Cl | 3.398 | 1 | 0.0052 | 0.0089 | 0.0159 | 0.0233 | 0.0345 | 0.0459 | 74% |
| Cs–Cl | 3.428 | 1 | 0.0056 | 0.0093 | 0.0165 | 0.0242 | 0.0359 | 0.0477 | 73% |
| Cs–Cl | 3.430 | 1 | 0.0053 | 0.0091 | 0.0163 | 0.0238 | 0.0354 | 0.0470 | 62% |
| Cs–Cl | 3.472 | 1 | 0.0059 | 0.0111 | 0.0202 | 0.0297 | 0.0441 | 0.0587 | 64% |
| Cs–Cl | 3.485 | 1 | 0.0060 | 0.0111 | 0.0201 | 0.0296 | 0.0440 | 0.0585 | 56% |
| Cs–Cl | 3.492 | 1 | 0.0055 | 0.0098 | 0.0175 | 0.0257 | 0.0381 | 0.0506 | 58% |
| Cs–Cl | 3.496 | 1 | 0.0059 | 0.0112 | 0.0204 | 0.0301 | 0.0447 | 0.0595 | 62% |
| Cs–Cl | 3.513 | 1 | 0.0063 | 0.0124 | 0.0228 | 0.0336 | 0.0500 | 0.0665 | 53% |
| Cs–Cl | 3.523 | 1 | 0.0059 | 0.0107 | 0.0194 | 0.0285 | 0.0424 | 0.0564 | 56% |
| Cs–Cl | 3.526 | 1 | 0.0058 | 0.0127 | 0.0236 | 0.0348 | 0.0519 | 0.0690 | 51% |
| Cs–Cl | 3.571 | 1 | 0.0065 | 0.0183 | 0.0350 | 0.0519 | 0.0775 | 0.1031 | 52% |
| Cs–Cl | 3.573 | 1 | 0.0076 | 0.0159 | 0.0298 | 0.0441 | 0.0658 | 0.0875 | 58% |
| Cs–Cl | 3.581 | 1 | 0.0073 | 0.0155 | 0.0289 | 0.0428 | 0.0638 | 0.0848 | 44% |
| Cs–Cl | 3.602 | 1 | 0.0087 | 0.0220 | 0.0420 | 0.0623 | 0.0931 | 0.1240 | 41% |
| Cs–Cl | 3.605 | 1 | 0.0071 | 0.0149 | 0.0278 | 0.0411 | 0.0612 | 0.0814 | 49% |
| Cs–Cl | 3.615 | 1 | 0.0063 | 0.0135 | 0.0250 | 0.0370 | 0.0551 | 0.0733 | 43% |
| Cs–Cl | 3.622 | 1 | 0.0077 | 0.0169 | 0.0317 | 0.0469 | 0.0700 | 0.0931 | 47% |
| Cs–Cl | 3.623 | 1 | 0.0075 | 0.0164 | 0.0307 | 0.0455 | 0.0678 | 0.0903 | 46% |
| Cs–Cl | 3.636 | 1 | 0.0069 | 0.0143 | 0.0266 | 0.0393 | 0.0585 | 0.0778 | 42% |
| Cs–Cl | 3.693 | 1 | 0.0083 | 0.0194 | 0.0367 | 0.0545 | 0.0814 | 0.1083 | 46% |
| Cs–Cl | 3.699 | 1 | 0.0092 | 0.0225 | 0.0429 | 0.0638 | 0.0953 | 0.1269 | 47% |
| Cs–Cl | 3.721 | 1 | 0.0081 | 0.0189 | 0.0358 | 0.0531 | 0.0792 | 0.1055 | 37% |
| Cs–Cl | 3.961 | 1 | 0.0112 | 0.0328 | 0.0634 | 0.0946 | 0.1415 | 0.1884 | 11% |
| Au–Cl | 2.261 | 1 | 0.0016 | 0.0016 | 0.0019 | 0.0024 | 0.0032 | 0.0041 | 98% |
| Au–Cl | 2.262 | 1 | 0.0016 | 0.0016 | 0.0019 | 0.0024 | 0.0033 | 0.0042 | 98% |
| Au–Cl | 2.266 | 1 | 0.0016 | 0.0017 | 0.0020 | 0.0025 | 0.0034 | 0.0043 | 98% |
| Au–Cl | 2.271 | 1 | 0.0017 | 0.0017 | 0.0020 | 0.0025 | 0.0035 | 0.0044 | 98% |
| Au–Cl | 2.273 | 1 | 0.0017 | 0.0017 | 0.0020 | 0.0026 | 0.0035 | 0.0045 | 97% |
| Au–Cl | 2.278 | 1 | 0.0017 | 0.0017 | 0.0020 | 0.0026 | 0.0035 | 0.0045 | 98% |
| Au–Cl | 2.278 | 1 | 0.0017 | 0.0017 | 0.0021 | 0.0026 | 0.0035 | 0.0045 | 98% |
| Au–Cl | 2.279 | 1 | 0.0017 | 0.0017 | 0.0021 | 0.0026 | 0.0036 | 0.0046 | 97% |
| Au–Cl | 2.281 | 1 | 0.0017 | 0.0017 | 0.0021 | 0.0026 | 0.0036 | 0.0046 | 96% |
| Au–Cl | 2.283 | 1 | 0.0017 | 0.0017 | 0.0021 | 0.0026 | 0.0036 | 0.0046 | 97% |
| Au–Cl | 2.285 | 1 | 0.0017 | 0.0018 | 0.0021 | 0.0027 | 0.0037 | 0.0047 | 97% |
| Au–Cl | 2.285 | 1 | 0.0017 | 0.0018 | 0.0021 | 0.0027 | 0.0037 | 0.0047 | 97% |

Where a shell is narrow, a measurement sees its thermal σ² and the static variance of its lengths added together. By kind, and split at any gap of over 0.2 Å, these are:

| Pair | Contacts in the primitive cell | Mean length (Å) | Static variance (Å²) | Thermal σ² at 20 K (Å²) | At 300 K | Range of lengths (Å) | Range of σ² at 300 K |
| --- | --- | --- | --- | --- | --- | --- | --- |
| K–F | 11 | 2.562 | 0.0019 | 0.0064 | 0.0160 | 2.497 to 2.641 | 0.0114 to 0.0293 |
| Rb–F from 2.60 Å | 9 | 2.696 | 0.0036 | 0.0061 | 0.0179 | 2.605 to 2.770 | 0.0120 to 0.0259 |
| Rb–F from 3.15 Å | 1 | 3.146 | 0.0000 | 0.0168 | 0.1194 | 3.146 to 3.146 | 0.1194 to 0.1194 |
| Cs–F from 2.77 Å | 8 | 2.908 | 0.0125 | 0.0068 | 0.0263 | 2.770 to 3.107 | 0.0139 to 0.0515 |
| Cs–F from 3.42 Å | 1 | 3.423 | 0.0000 | 0.0204 | 0.1972 | 3.423 to 3.423 | 0.1972 to 0.1972 |
| Tl–F from 2.28 Å | 7 | 2.342 | 0.0013 | 0.0038 | 0.0079 | 2.280 to 2.395 | 0.0057 to 0.0101 |
| Tl–F from 2.65 Å | 1 | 2.646 | 0.0000 | 0.0076 | 0.0317 | 2.646 to 2.646 | 0.0317 to 0.0317 |
| Tl–F from 2.86 Å | 1 | 2.860 | 0.0000 | 0.0128 | 0.0793 | 2.860 to 2.860 | 0.0793 to 0.0793 |
| K–Cl | 20 | 3.237 | 0.0369 | 0.0087 | 0.0477 | 2.977 to 3.785 | 0.0159 to 0.2195 |
| Rb–Cl from 3.12 Å | 28 | 3.372 | 0.0375 | 0.0077 | 0.0488 | 3.124 to 3.929 | 0.0166 to 0.2984 |
| Rb–Cl from 4.13 Å | 2 | 4.162 | 0.0009 | 0.0116 | 0.1120 | 4.133 to 4.192 | 0.0782 to 0.1458 |
| Cs–Cl from 3.35 Å | 26 | 3.530 | 0.0113 | 0.0065 | 0.0368 | 3.349 to 3.721 | 0.0200 to 0.0638 |
| Cs–Cl from 3.96 Å | 1 | 3.961 | 0.0000 | 0.0112 | 0.0946 | 3.961 to 3.961 | 0.0946 to 0.0946 |
| Au–Cl | 12 | 2.275 | 0.0001 | 0.0017 | 0.0026 | 2.261 to 2.285 | 0.0024 to 0.0027 |

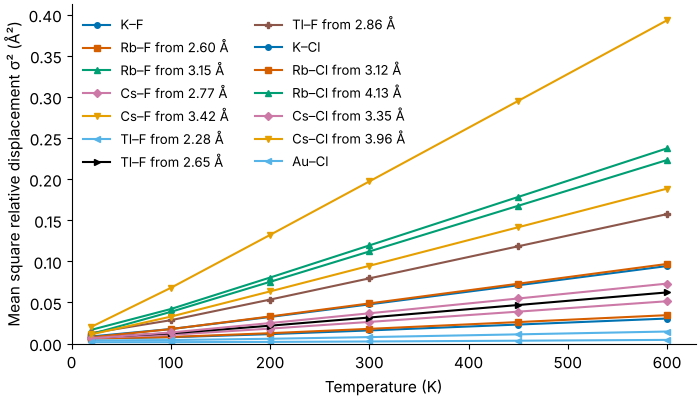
The mean σ² of each kind of near contact in S7. A stiff bond has a small value that rises slowly.

#### Pair distribution

Every pair within 13.5 Å adds a Gaussian of variance σ² at its distance. With ρᵢⱼ(r) the pairs of two elements per Å and per atom, each counted from both of its atoms, ρ the atoms per Å³ and w an element's weight, G(r) = Σ wᵢ·wⱼ·ρᵢⱼ(r)/(⟨w⟩²·r) − 4πr·ρ. Here ρ = 1/29.215. For X-rays w is taken as the atomic number, and for neutrons it is the natural element's scattering length in pymatgen's table. At 300 K, in 1/Å²:

| r (Å) | X-rays | neutrons |
| --- | --- | --- |
| 1.20 | −0.52 | −0.52 |
| 1.30 | −0.56 | −0.56 |
| 1.40 | −0.60 | −0.60 |
| 1.50 | −0.65 | −0.65 |
| 1.60 | −0.69 | −0.69 |
| 1.70 | −0.73 | −0.73 |
| 1.80 | −0.77 | −0.77 |
| 1.90 | −0.82 | −0.82 |
| 2.00 | −0.86 | −0.86 |
| 2.10 | −0.89 | −0.88 |
| 2.20 | −0.23 | −0.08 |
| 2.30 | 0.81 | 1.21 |
| 2.40 | −0.66 | −0.46 |
| 2.50 | −0.87 | −0.64 |
| 2.60 | −0.89 | −0.62 |
| 2.70 | −0.87 | −0.63 |
| 2.80 | −0.77 | −0.63 |
| 2.90 | −0.56 | −0.51 |
| 3.00 | −0.27 | −0.24 |
| 3.10 | 0.03 | 0.14 |
| 3.20 | 0.28 | 0.49 |
| 3.30 | 0.45 | 0.68 |
| 3.40 | 0.50 | 0.72 |
| 3.50 | 0.46 | 0.68 |
| 3.60 | 0.40 | 0.61 |
| 3.70 | 0.42 | 0.54 |
| 3.80 | 0.54 | 0.49 |
| 3.90 | 0.73 | 0.47 |
| 4.00 | 0.92 | 0.46 |
| 4.10 | 0.97 | 0.43 |
| 4.20 | 0.85 | 0.35 |
| 4.30 | 0.61 | 0.24 |
| 4.40 | 0.36 | 0.16 |
| 4.50 | 0.17 | 0.36 |
| 4.60 | −0.01 | 0.20 |
| 4.70 | −0.18 | −0.23 |
| 4.80 | −0.28 | −0.37 |
| 4.90 | −0.35 | −0.45 |
| 5.00 | −0.39 | −0.49 |
| 5.10 | −0.42 | −0.51 |
| 5.20 | −0.44 | −0.52 |
| 5.30 | −0.49 | −0.51 |
| 5.40 | −0.54 | −0.48 |
| 5.50 | −0.56 | −0.41 |
| 5.60 | −0.52 | −0.31 |
| 5.70 | −0.45 | −0.20 |
| 5.80 | −0.35 | −0.11 |
| 5.90 | −0.28 | −0.04 |
| 6.00 | −0.23 | 0.03 |
| 6.10 | −0.19 | 0.09 |
| 6.20 | −0.12 | 0.14 |
| 6.30 | −0.01 | 0.19 |
| 6.40 | 0.12 | 0.22 |
| 6.50 | 0.25 | 0.24 |
| 6.60 | 0.33 | 0.24 |
| 6.70 | 0.38 | 0.24 |
| 6.80 | 0.40 | 0.23 |
| 6.90 | 0.41 | 0.23 |
| 7.00 | 0.38 | 0.24 |
| 7.10 | 0.31 | 0.22 |
| 7.20 | 0.19 | 0.18 |
| 7.30 | 0.05 | 0.11 |
| 7.40 | −0.07 | 0.05 |
| 7.50 | −0.15 | 0.02 |
| 7.60 | −0.15 | 0.02 |
| 7.70 | −0.10 | 0.05 |
| 7.80 | −0.03 | 0.08 |
| 7.90 | 0.05 | 0.08 |
| 8.00 | 0.10 | 0.05 |

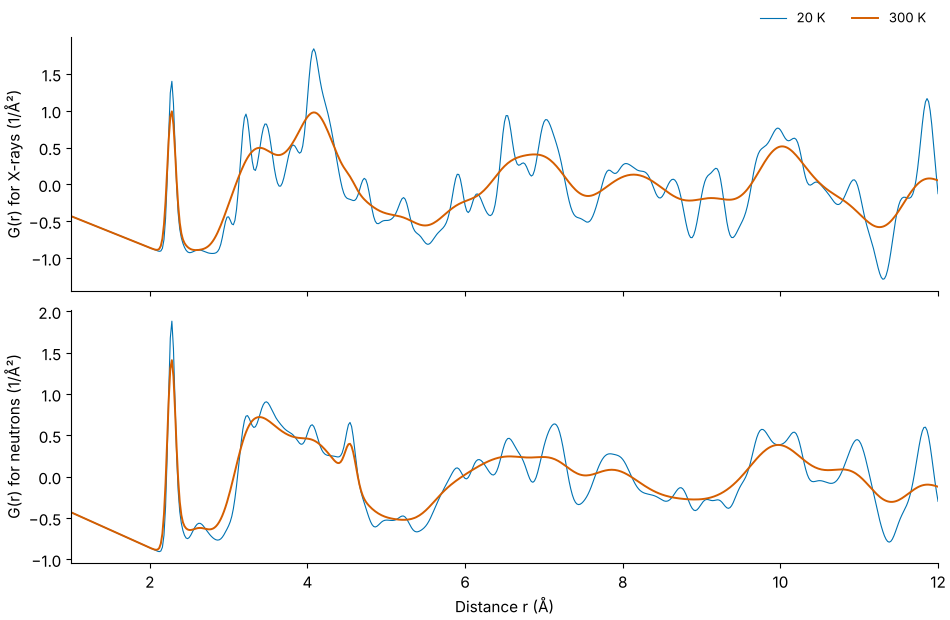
The reduced pair distribution function of S7 at 20 and 300 K, weighted for X-rays and for neutrons. The peaks' widths come from harmonic vibration alone, with no instrument's blur.

#### Kinetic energies and isotopes

An atom's kinetic energy K is half of its share of every mode's energy, and its mean force constant is its mass times its mean square angular frequency. K exceeds the classical 3kT/2 by an amount that, when hot, goes as the force constant over the mass, so among one element's sites the stiffest draws the heavy isotopes most. Modes too soft to count elsewhere are given their classical energy here. For a nominal isotope one unit heavier than the element's mean mass m, whether or not it has one, ln β = (K/kT − 3/2)/(m + 1), to first order in the mass. For the first site below at 300 K that is (41.453/25.852 − 1.5)/(19.00 + 1) = 5.17×10⁻³. Between two phases at equilibrium the difference of their 1000 ln β is the vibrational part of the fractionation, per thousand. In the heaviest elements the nucleus's size matters more.

| Element | Atoms | Nearest neighbour (Å) | K at 20 K (meV) | K at 300 K | K at 600 K | Force constant (N/m) | 1000 ln β at 300 K | At 600 K |
| --- | --- | --- | --- | --- | --- | --- | --- | --- |
| F | 1 | 2.395 | 17.135 | 41.453 | 78.911 | 41 | 5.17 | 1.31 |
| F | 1 | 2.353 | 18.602 | 42.033 | 79.211 | 50 | 6.30 | 1.60 |
| F | 1 | 2.307 | 16.253 | 41.629 | 79.010 | 44 | 5.51 | 1.41 |
| F | 1 | 2.329 | 19.023 | 42.117 | 79.253 | 51 | 6.46 | 1.64 |
| F | 1 | 2.373 | 19.338 | 42.210 | 79.300 | 53 | 6.64 | 1.69 |
| F | 1 | 2.641 | 16.118 | 41.196 | 78.779 | 37 | 4.68 | 1.18 |
| F | 1 | 2.357 | 20.322 | 42.584 | 79.493 | 59 | 7.36 | 1.87 |
| F | 1 | 2.280 | 18.677 | 42.312 | 79.361 | 55 | 6.84 | 1.75 |
| F | 1 | 2.561 | 16.767 | 41.373 | 78.870 | 40 | 5.02 | 1.27 |
| Cl | 1 | 2.281 | 14.932 | 41.542 | 78.974 | 80 | 2.93 | 0.75 |
| Cl | 1 | 3.083 | 10.580 | 39.793 | 78.066 | 29 | 1.08 | 0.27 |
| Cl | 1 | 2.285 | 14.320 | 41.457 | 78.932 | 78 | 2.84 | 0.73 |
| Cl | 1 | 2.278 | 16.153 | 41.864 | 79.140 | 90 | 3.28 | 0.84 |
| Cl | 1 | 2.271 | 15.820 | 41.702 | 79.055 | 85 | 3.10 | 0.80 |
| Cl | 1 | 2.278 | 15.662 | 41.674 | 79.041 | 84 | 3.07 | 0.79 |
| Cl | 1 | 2.916 | 10.991 | 39.939 | 78.141 | 33 | 1.23 | 0.31 |
| Cl | 1 | 2.279 | 15.867 | 41.703 | 79.055 | 85 | 3.10 | 0.80 |
| Cl | 1 | 2.262 | 15.743 | 41.821 | 79.121 | 89 | 3.23 | 0.83 |
| Cl | 1 | 3.097 | 10.909 | 39.897 | 78.119 | 32 | 1.19 | 0.30 |
| Cl | 1 | 2.283 | 15.502 | 41.598 | 79.001 | 82 | 2.99 | 0.77 |
| Cl | 1 | 2.977 | 10.889 | 39.942 | 78.142 | 33 | 1.24 | 0.31 |
| Cl | 1 | 2.261 | 15.102 | 41.710 | 79.065 | 86 | 3.11 | 0.80 |
| Cl | 1 | 2.266 | 16.426 | 41.898 | 79.158 | 91 | 3.31 | 0.85 |
| Cl | 1 | 2.285 | 15.350 | 41.633 | 79.021 | 83 | 3.03 | 0.78 |
| Cl | 1 | 3.159 | 10.965 | 39.894 | 78.117 | 32 | 1.18 | 0.30 |
| Cl | 1 | 2.273 | 16.894 | 41.944 | 79.179 | 92 | 3.36 | 0.86 |
| Cl | 1 | 3.004 | 10.805 | 39.858 | 78.099 | 31 | 1.15 | 0.29 |
| K | 1 | 2.497 | 11.436 | 40.081 | 78.213 | 41 | 1.26 | 0.32 |
| K | 1 | 2.539 | 12.122 | 40.212 | 78.279 | 45 | 1.38 | 0.35 |
| K | 1 | 2.523 | 10.997 | 39.965 | 78.154 | 37 | 1.15 | 0.29 |
| K | 1 | 2.600 | 11.723 | 40.091 | 78.217 | 41 | 1.27 | 0.32 |
| K | 1 | 2.518 | 12.919 | 40.501 | 78.428 | 54 | 1.66 | 0.42 |
| Rb | 1 | 3.178 | 6.739 | 39.220 | 77.778 | 30 | 0.20 | 0.05 |
| Rb | 1 | 2.641 | 7.009 | 39.302 | 77.819 | 36 | 0.23 | 0.06 |
| Rb | 1 | 2.632 | 7.522 | 39.352 | 77.844 | 39 | 0.26 | 0.06 |
| Rb | 1 | 2.605 | 7.530 | 39.379 | 77.858 | 41 | 0.27 | 0.07 |
| Rb | 1 | 2.663 | 7.471 | 39.348 | 77.842 | 39 | 0.25 | 0.06 |
| Rb | 1 | 2.691 | 7.538 | 39.347 | 77.842 | 39 | 0.25 | 0.06 |
| Cs | 1 | 2.850 | 5.795 | 39.099 | 77.717 | 34 | 0.09 | 0.02 |
| Cs | 1 | 2.855 | 5.727 | 39.097 | 77.716 | 34 | 0.09 | 0.02 |
| Cs | 1 | 3.349 | 5.531 | 39.065 | 77.700 | 30 | 0.08 | 0.02 |
| Cs | 1 | 2.770 | 5.792 | 39.126 | 77.731 | 37 | 0.10 | 0.03 |
| Cs | 1 | 2.874 | 5.663 | 39.080 | 77.707 | 32 | 0.09 | 0.02 |
| Au | 1 | 2.281 | 7.202 | 39.683 | 78.020 | 146 | 0.18 | 0.05 |
| Au | 1 | 2.279 | 6.811 | 39.641 | 77.999 | 140 | 0.17 | 0.04 |
| Au | 1 | 2.271 | 6.918 | 39.677 | 78.018 | 146 | 0.18 | 0.05 |
| Au | 1 | 2.261 | 7.124 | 39.740 | 78.051 | 156 | 0.19 | 0.05 |
| Au | 1 | 2.266 | 7.074 | 39.696 | 78.028 | 149 | 0.18 | 0.05 |
| Au | 1 | 2.273 | 7.261 | 39.689 | 78.024 | 147 | 0.18 | 0.05 |
| Tl | 1 | 2.307 | 4.918 | 39.071 | 77.704 | 48 | 0.06 | 0.01 |
| Tl | 1 | 2.329 | 5.696 | 39.201 | 77.770 | 70 | 0.08 | 0.02 |
| Tl | 1 | 2.353 | 5.613 | 39.193 | 77.766 | 68 | 0.08 | 0.02 |
| Tl | 1 | 2.280 | 5.091 | 39.108 | 77.723 | 55 | 0.06 | 0.02 |
| Tl | 1 | 2.395 | 5.077 | 39.052 | 77.694 | 45 | 0.05 | 0.01 |

### Limits

As a test, six supercells were drawn from the harmonic phonons' own distribution of displacements, with zero-point motion. This is the rms force that the harmonic constants miss in them, as a share of the whole, at the first of 100, 300 and 600 K where it passes 40%. The test's supercell is smaller than the phonons', and has harmonic constants of its own. A large share need not shift an element's mean frequency much.

| T (K) | All atoms of S7 | F | Cl | K | Rb | Cs | Au | Tl |
| --- | --- | --- | --- | --- | --- | --- | --- | --- |
| 300 | 46% | 47% | 48% | 48% | 57% | 50% | 37% | 37% |

The motion is harmonic, so the peaks are symmetric. These values have no error bar of their own. In S7 46% of the rms force at 300 K isn't harmonic, so its values at that temperature and above are rough. No separate long-range electric term is added to the phonons, so the splitting of longitudinal from transverse optical modes is missing at Γ and rough near it. The Rb–Cl shell has no clear end, as the next distance after 4.192 Å is 4.425 Å.

## Optical properties of Cs5K5Rb6Tl5Au6Cl18F9 in polymorph S7

It is one ordered structure, in space group P1.

#### Set-up

The cell has 54 atoms, and these vectors in Å, which fix the axes x, y and z and all fractional coordinates: a₁ = (11.8091, 0.0144, -0.0290); a₂ = (4.4837, 11.6254, -0.0686); a₃ = (0.4151, 6.3310, 11.3073). The ground state is that of r²SCAN+rVV10 in VASP, at 600 eV on a 2×2×2 mesh, with 522 valence electrons.

```
       N       E                     dE             d eps       ncg     rms          rms(c)
DAV:   1    -0.105708591889E+04   -0.10571E+04   -0.32616E+01  8480   0.467E+01    0.569E+01
DAV:   2    -0.105544525749E+04    0.16407E+01   -0.64867E+00  8720   0.184E+01    0.350E+01
DAV:   3    -0.105522436945E+04    0.22089E+00   -0.61069E+00  8768   0.155E+01    0.685E+00
DAV:   4    -0.105497503108E+04    0.24934E+00   -0.16420E+00  8656   0.110E+01    0.588E+00
DAV:   5    -0.105498731608E+04   -0.12285E-01   -0.44237E-01  9120   0.216E+00    0.230E+00
DAV:   6    -0.105498819403E+04   -0.87796E-03   -0.65295E-02  9648   0.191E+00    0.208E+00
DAV:   7    -0.105498141179E+04    0.67822E-02   -0.25028E-02  9160   0.642E-01    0.953E-01
DAV:   8    -0.105497844564E+04    0.29662E-02   -0.94632E-03  9904   0.539E-01    0.111E+00
DAV:   9    -0.105497665953E+04    0.17861E-02   -0.54183E-03  9496   0.456E-01    0.210E-01
DAV:  10    -0.105497671560E+04   -0.56068E-04   -0.31513E-03  9496   0.219E-01    0.146E-01
DAV:  11    -0.105497655213E+04    0.16346E-03   -0.61045E-04  9432   0.121E-01    0.155E-01
DAV:  12    -0.105497652691E+04    0.25226E-04   -0.40344E-04  9248   0.733E-02    0.124E-01
DAV:  13    -0.105497652603E+04    0.87514E-06   -0.11408E-04  6416   0.741E-02
   1 F= -.10549765E+04 E0= -.10549765E+04  d E =-.254665E-16
```

Its density was then held while many empty bands were found on other meshes. ε₂ is the sum of the squared dipoles of all the vertical transitions at each energy, integrated by tetrahedra, and ε₁ follows from it by the Kramers–Kronig relation. This treats electrons and holes as independent, so it has no excitons, no local fields and no transitions that need a phonon. These are the optical run's main settings.

```
ENCUT = 600
NBANDS = 686
ISMEAR = -5
SIGMA = 0.03
METAGGA = R2SCAN
LUSE_VDW = True
BPARAM = 11.95
CPARAM = 0.0093
ICHARG = 11
LOPTICS = True
OMEGAMAX = 120
NEDOS = 12001
CSHIFT = 1e-06
```

#### Convergence

On the 2×2×2 mesh VASP's real part begins with the static tensor:

```
  frequency dependent      REAL DIELECTRIC FUNCTION (independent particle, no local field effects) density-density
     E(ev)        X           Y           Z          XY          YZ          ZX
    0.000000    3.190086    3.180735    3.173151    0.097137    0.001418    0.034695
```

On the 2×3×2 mesh VASP's real part begins with the static tensor:

```
  frequency dependent      REAL DIELECTRIC FUNCTION (independent particle, no local field effects) density-density
     E(ev)        X           Y           Z          XY          YZ          ZX
    0.000000    3.204489    3.190238    3.183956    0.099737    0.000306    0.032655
```

| Mesh | Distinct points | Bands | Complete to (eV) | Least direct gap (eV) | ε₁(0) along x | Along y | Along z | Mean |
| --- | --- | --- | --- | --- | --- | --- | --- | --- |
| 2×2×2 | 8 | 688 | 22.72 | 3.060 | 3.190 | 3.181 | 3.173 | 3.181 |
| 2×3×2 | 8 | 688 | 22.69 | 3.060 | 3.204 | 3.190 | 3.184 | 3.193 |

A run is complete up to its top band's lowest level, measured from the valence top. VASP rounds the number of bands up to suit its processors, so two meshes can have unlike numbers. The finer mesh is the one used from here on. As a check, the static limit was also summed directly from the dipoles at the mesh's points, as ε = 1 + (8π e²/V) Σ w r²/ΔE, where r² is the squared dipole as a mean over x, y and z, with e² = 14.400 eV Å, V = 1556.05 Å³ and w each point's weight with its spins. That gives 3.181, against 3.193 from VASP. Up to 20 eV, where both runs are complete, this sum is 3.042 on the coarser mesh and 3.042 on the finer. The table shows how this sum and the oscillator strengths build up with the transitions' energy.

| Up to (eV) | ε₁(0) so far | Electrons' worth of strength |
| --- | --- | --- |
| 4 | 1.077 | 1.13 |
| 5 | 1.240 | 4.91 |
| 6 | 1.491 | 13.70 |
| 7 | 1.801 | 28.49 |
| 8 | 2.033 | 43.07 |
| 9 | 2.176 | 54.67 |
| 10 | 2.300 | 67.34 |
| 11 | 2.419 | 82.18 |
| 12 | 2.524 | 97.72 |
| 14 | 2.697 | 130.91 |
| 16 | 2.853 | 170.20 |
| 18 | 2.962 | 205.40 |
| 20 | 3.042 | 238.08 |
| 22 | 3.099 | 266.36 |
| 24 | 3.141 | 291.39 |
| 26 | 3.160 | 304.16 |
| 28 | 3.168 | 311.31 |
| 30 | 3.174 | 316.98 |
| all | 3.181 | 329.25 |

A complete set of bands would give about the cell's 522 electrons, so 193 are missing, all in transitions above 22.69 eV. One electron's strength at the energy ΔE adds (4π e² ħ²/mV)/ΔE² = 0.89 eV²/ΔE² to the static permittivity. So the permittivity here is too low, by at most 193 × 0.89/22.69² = 0.33, and by less as far as those transitions lie higher.

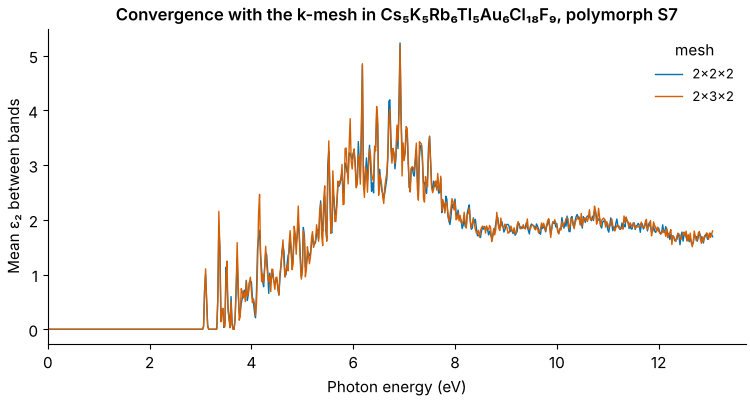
The mean ε₂ of transitions between bands on each k-mesh, as calculated, with no shift and no further smoothing.

#### The gap

The band edges were sought on the finer mesh and in a further run at the held density, at Γ and at the band edges' own points. These are VASP's levels in eV round the gap, where the edges and the least direct gap lie.

```
 k-point     1 :       0.0000    0.0000    0.0000
  band No.  band energies     occupation
    260       0.2809      2.00000
    261       0.5722      2.00000
    262       3.6323      0.00000
    263       4.0079      0.00000
```

So r²SCAN+rVV10 has the valence top at Γ and the conduction bottom at Γ, and its gap is 3.6323 − 0.5722 = 3.060 eV. The least direct gap is 3.060 eV, at Γ.

A semilocal functional tends to make gaps too narrow, so the levels were calculated again in the hybrid HSE06. A gap needs fewer k-points than a spectrum does. It was run at 500 eV on a 2×2×1 mesh, with the band edges' own points added at no weight where the mesh lacks them. r²SCAN was run first with the same settings and no rVV10, to give the starting orbitals and a gap to compare with.

```
 k-point     1 :       0.0000    0.0000    0.0000
  band No.  band energies     occupation
    260       0.2958      2.00000
    261       0.5853      2.00000
    262       3.6792      0.00000
    263       4.0688      0.00000
```

Its gap is 3.6792 − 0.5853 = 3.094 eV, and its least direct gap among these few points 3.094 eV. The hybrid then took these settings and cycles.

```
ENCUT = 500
NBANDS = 288
GGA = PE
LHFCALC = True
HFSCREEN = 0.20787
PRECFOCK = Fast
```

```
       N       E                     dE             d eps       ncg     rms          rms(c)
DAV:   1    -0.238078516548E+03   -0.23808E+03   -0.77233E+00  3304   0.155E+01    0.281E+01
DAV:   2    -0.238190971183E+03   -0.11245E+00   -0.81841E-01  4112   0.336E+00    0.257E+01
DAV:   3    -0.238188530111E+03    0.24411E-02   -0.76410E-02  4128   0.108E+00    0.211E+01
DAV:   4    -0.238183520241E+03    0.50099E-02   -0.19480E-02  2656   0.531E-01    0.160E+01
DAV:   5    -0.238182302851E+03    0.12174E-02   -0.13049E-02  2152   0.370E-01    0.123E+01
DAV:   6    -0.238182134192E+03    0.16866E-03   -0.52062E-03  1840   0.299E-01    0.943E+00
DAV:   7    -0.238182257702E+03   -0.12351E-03   -0.39148E-03  1896   0.269E-01
   1 F= -.23818226E+03 E0= -.23818226E+03  d E =-.166156E-14
```

These are its levels at every point that was run.

```
 k-point     1 :       0.0000    0.0000    0.0000
  band No.  band energies     occupation
    260      -0.1347      2.00000
    261       0.2039      2.00000
    262       3.9232      0.00000
    263       4.3881      0.00000
 k-point     2 :       0.5000    0.0000    0.0000
  band No.  band energies     occupation
    260      -0.1230      2.00000
    261       0.1784      2.00000
    262       3.9459      0.00000
    263       4.5069      0.00000
 k-point     3 :       0.0000    0.5000    0.0000
  band No.  band energies     occupation
    260      -0.1032      2.00000
    261       0.1949      2.00000
    262       3.9234      0.00000
    263       4.5755      0.00000
 k-point     4 :       0.5000    0.5000    0.0000
  band No.  band energies     occupation
    260      -0.0666      2.00000
    261       0.1911      2.00000
    262       3.9325      0.00000
    263       4.5705      0.00000
```

The valence top lies at Γ and the conduction bottom at Γ, so the gap is 3.9232 − 0.2039 = 3.719 eV. Among these points the least direct gap is 3.719 eV, at Γ. At the same settings the hybrid thus changes the gap by +0.625 eV. Those settings, with no rVV10, a lower cutoff and fewer points, take the gap from r²SCAN+rVV10's 3.060 to 3.094 eV, which no error bar here covers. Against the gap of the spectrum's own bands, HSE06's lies 3.7193 − 3.0601 = 0.6592 eV higher. Moving all their empty levels up by that puts their least direct gap at 3.060 + 0.659 = 3.72 eV.

For an error bar both were run again on a 1×1×1 mesh. First r²SCAN, then HSE06:

```
 k-point     1 :       0.0000    0.0000    0.0000
  band No.  band energies     occupation
    260       0.2968      2.00000
    261       0.5874      2.00000
    262       3.6779      0.00000
    263       4.0666      0.00000
```

```
 k-point     1 :       0.0000    0.0000    0.0000
  band No.  band energies     occupation
    260      -0.1369      2.00000
    261       0.2011      2.00000
    262       3.9271      0.00000
    263       4.3909      0.00000
```

Here the gaps are 3.6779 − 0.5874 = 3.091 eV and 3.9271 − 0.2011 = 3.726 eV, so the hybrid's change is +0.635 eV. HSE06's gaps on the two meshes differ by |3.7193 − 3.7260| = 0.0067 eV.

Heavy atoms' orbitals make up part of the band edges, so r²SCAN was also run with spinors and spin–orbit coupling, self-consistently on a 1×1×1 mesh with the band edges' own points added. These are the edges without the coupling, and then with it, where each level holds one electron.

```
 k-point     1 :       0.0000    0.0000    0.0000
  band No.  band energies     occupation
    260       0.1038      2.00000
    261       0.3943      2.00000
    262       3.4846      0.00000
    263       3.8732      0.00000
```

```
 k-point     1 :       0.0000    0.0000    0.0000
  band No.  band energies     occupation
    519       0.1769      1.00000
    520       0.1769      1.00000
    521       0.4469      1.00000
    522       0.4469      1.00000
    523       3.4031      0.00000
    524       3.4031      0.00000
    525       3.8305      0.00000
    526       3.8305      0.00000
```

The gap goes from 3.4846 − 0.3943 = 3.090 eV to 3.4031 − 0.4469 = 2.956 eV, a change of -0.134 eV. Added to HSE06's gap, that gives 3.59 eV. The spectrum below leaves the coupling out.

#### Which transitions are allowed

A transition's oscillator strength along an axis is f = ΔE |r|² / (ħ²/2m), with r the dipole between its two states, read from VASP's file WAVEDER. It is added up over degenerate levels, for one spin. ħ²/2m is 3.810 eV Å². Here and below, physical constants are CODATA's. V1 is the highest filled band and C1 the lowest empty one. Here a transition counts as allowed if f reaches 0.05 along some axis, as forbidden if it stays under 0.001, and as weak in between. These are the lowest at the points of the further run, among those from at most the 11 highest filled bands to at most the 7 lowest empty ones, with r²SCAN+rVV10's own energies.

At Γ:

| ΔE (eV) | From | To | r² along x, y, z (Å²) | f along x | f along y | f along z | Kind |
| --- | --- | --- | --- | --- | --- | --- | --- |
| 3.060 | V1 (Tl s 35%, F p 24%, Au d 24% and Cl p 10%) | C1 (Au d 29%, Tl p 23% and Cl p 20%) | 0.0771, 0.0134, 0.1380 | 0.0619 | 0.0108 | 0.1109 | allowed |
| 3.351 | V2 (Tl s 28%, Au d 25%, F p 22% and Cl p 17%) | C1 (Au d 29%, Tl p 23% and Cl p 20%) | 0.1576, 0.1035, 0.0133 | 0.1386 | 0.0910 | 0.0117 | allowed |
| 3.418 | V3 (Tl s 39%, Cl p 31% and F p 17%) | C1 (Au d 29%, Tl p 23% and Cl p 20%) | 0.0210, 0.0306, 0.0070 | 0.0189 | 0.0274 | 0.0062 | weak |
| 3.436 | V1 (Tl s 35%, F p 24%, Au d 24% and Cl p 10%) | C2 (Au d 26%, Cl p 20%, Au s 16% and Tl p 12%) | 0.0030, 0.0000, 0.0024 | 0.0027 | 0.0000 | 0.0022 | weak |
| 3.482 | V4 (Au d 45%, Tl s 18%, Cl p 17% and F p 10%) | C1 (Au d 29%, Tl p 23% and Cl p 20%) | 0.1839, 0.0340, 0.0421 | 0.1680 | 0.0311 | 0.0385 | allowed |
| 3.598 | V5 (Cl p 42%, Tl s 26% and F p 16%) | C1 (Au d 29%, Tl p 23% and Cl p 20%) | 0.0021, 0.0000, 0.0022 | 0.0020 | 0.0000 | 0.0021 | weak |
| 3.710 | V1 (Tl s 35%, F p 24%, Au d 24% and Cl p 10%) | C3 (Au d 23%, Cl p 21%, Au s 19% and Tl p 14%) | 0.1531, 0.0129, 0.0073 | 0.1491 | 0.0126 | 0.0071 | allowed |
| 3.727 | V2 (Tl s 28%, Au d 25%, F p 22% and Cl p 17%) | C2 (Au d 26%, Cl p 20%, Au s 16% and Tl p 12%) | 0.1652, 0.0223, 0.0113 | 0.1616 | 0.0218 | 0.0110 | allowed |
| 3.733 | V6 (Au d 54% and Cl p 30%) | C1 (Au d 29%, Tl p 23% and Cl p 20%) | 0.1409, 0.0022, 0.0094 | 0.1381 | 0.0022 | 0.0092 | allowed |
| 3.794 | V3 (Tl s 39%, Cl p 31% and F p 17%) | C2 (Au d 26%, Cl p 20%, Au s 16% and Tl p 12%) | 0.0005, 0.0241, 0.0517 | 0.0005 | 0.0240 | 0.0515 | allowed |
| 3.838 | V7 (Au d 51% and Cl p 42%) | C1 (Au d 29%, Tl p 23% and Cl p 20%) | 0.0193, 0.0011, 0.0046 | 0.0195 | 0.0011 | 0.0047 | weak |
| 3.840 | V1 (Tl s 35%, F p 24%, Au d 24% and Cl p 10%) | C4 (Au d 24%, Cl p 21%, Au s 18% and Tl p 12%) | 0.0020, 0.0161, 0.0584 | 0.0020 | 0.0162 | 0.0588 | allowed |

The lowest transition, at Γ, goes from Tl s 35%, F p 24%, Au d 24% and Cl p 10% to Au d 29%, Tl p 23% and Cl p 20%. It is allowed, with f = 0.111 along z.

#### The spectrum

These are rows of VASP's imaginary part, every 0.1 eV and then every 0.5, on the 2×3×2 mesh, from just under the gap, before any shift.

```
  frequency dependent IMAGINARY DIELECTRIC FUNCTION (independent particle, no local field effects) density-density
     E(ev)      X         Y         Z        XY        YZ        ZX
    2.800000    0.000000    0.000000    0.000000    0.000000    0.000000    0.000000
    2.900000    0.000000    0.000000    0.000000    0.000000    0.000000    0.000000
    3.000000    0.000000    0.000000    0.000000    0.000000    0.000000    0.000000
    3.100000    0.856220    0.193640    2.513307    0.339132   -0.651434   -1.182626
    3.200000    0.000000    0.000000    0.000000    0.000000    0.000000    0.000000
    3.300000    0.000000    0.000000    0.000000    0.000000    0.000000    0.000000
    3.400000    0.088556    0.026062    0.075836    0.040108   -0.015899   -0.040299
    3.500000    1.570518    0.258772    0.430579    0.593878   -0.311702   -0.761231
    3.600000    1.931739    0.590534    0.145160    0.931873   -0.103842   -0.276676
    3.700000    1.421594    0.179822    0.370935    0.437251   -0.112770   -0.387619
    3.800000    1.250328    0.755746    0.782544    0.586915   -0.579190   -0.641914
    3.900000    1.661165    0.507622    0.811703    0.573368   -0.217757   -0.804951
    4.000000    0.678681    1.019951    0.609931    0.159140   -0.449982   -0.229861
    4.100000    0.582429    0.388519    0.516373   -0.074889   -0.315643    0.255807
    4.200000    1.053503    0.724795    0.789610    0.139375   -0.020702    0.024511
    4.300000    1.763383    0.719543    0.707099    0.639771    0.308035    0.438414
    4.400000    0.845038    1.194577    1.442118    0.366262    0.452379    0.187107
    4.500000    0.593701    0.871327    1.350118    0.112085    0.372260    0.122072
    4.600000    1.175585    0.873387    2.005195    0.541449    0.648109    0.616027
    4.700000    1.164504    0.778177    1.854147    0.299642    0.357784    0.183963
    4.800000    0.923740    1.329328    1.147905    0.374645   -0.260084   -0.022449
    4.900000    1.536639    1.440062    2.426254    0.033204   -0.521098    0.316899
    5.000000    0.850907    0.983470    1.078764    0.264728   -0.014782    0.059726
    5.100000    1.739869    1.744302    1.200695   -0.130266   -0.069402    0.247082
    5.200000    1.722679    1.642307    2.074612   -0.128702   -0.071188    0.486951
    5.300000    1.500024    1.615349    2.077140    0.279947    0.405493    0.414260
    5.400000    1.352600    1.688863    1.465706    0.151832   -0.044214    0.245389
    5.500000    2.174500    3.117600    2.545601    0.585403    0.955033    0.538334
    5.600000    1.856222    3.286813    3.638506    0.271279    0.335784    0.680770
    5.700000    2.038202    2.819390    3.421128   -0.028308    0.274148    0.148134
    5.800000    1.994221    2.296822    1.842461    0.192292    0.089607    0.329409
    5.900000    1.908003    2.914400    3.090984    0.335417    0.291426    0.249600
    6.000000    2.217286    3.118056    4.296002    0.143079   -0.011541    0.223134
    6.100000    2.477483    3.577937    3.137029    0.106103    0.241457   -0.143444
    6.200000    1.926440    2.533030    2.725689   -0.217874   -0.006931    0.022167
    6.300000    3.564374    3.058731    2.323823    0.443628    0.157889   -0.611841
    6.400000    2.766010    2.515771    2.253055    0.367376   -0.427131   -0.307655
    6.500000    2.185391    2.460292    2.602298   -0.051076   -0.401685   -0.220492
    6.600000    2.037392    2.434476    2.189168   -0.175051   -0.218895   -0.215538
    6.700000    3.651842    4.984017    2.783932    0.896044   -0.649831   -0.123219
    6.800000    2.936326    3.788600    2.955582   -0.403540   -0.274251   -0.154642
    6.900000    3.441606    3.927972    4.122887   -0.421748    0.314373    0.810675
    7.000000    2.330753    3.754126    3.375369   -0.625009   -0.760341   -0.058406
    7.100000    2.743290    2.475046    2.703675    0.180119    0.370589    0.228250
    7.200000    3.522355    2.332069    2.762005   -0.023263    0.532304    0.452994
    7.300000    3.607050    3.635948    3.580513    1.105233    0.683304    0.427809
    7.400000    2.474487    2.314108    1.904092    0.122292    0.156171    0.056611
    7.500000    3.187403    4.165000    3.583217    0.072371    0.840458    0.559499
    7.600000    2.206633    3.614074    2.074852   -0.240284   -0.181013   -0.092784
    7.700000    2.510256    3.203983    2.182739    0.332226   -0.184429    0.095313
    7.800000    2.146456    2.420962    1.640077   -0.193008   -0.296150    0.110758
    7.900000    2.166101    2.458528    1.691227    0.089771   -0.186431   -0.092249
    8.000000    2.546987    2.837582    1.731522    0.279710   -0.157835   -0.028475
    8.100000    1.963261    2.355669    1.840949    0.016938   -0.092884    0.093443
    8.200000    1.993955    2.155827    1.793742   -0.077846    0.073807    0.283398
    8.300000    2.078536    1.808510    1.519709    0.038782    0.105111    0.055535
    8.400000    1.832228    2.171235    1.587185   -0.062663   -0.008566    0.052047
    8.500000    1.778419    2.010836    1.704605    0.191756    0.016317    0.062316
    8.600000    1.744302    1.805274    1.788186   -0.057756   -0.154696    0.045629
    8.700000    1.768862    2.185354    1.990421   -0.083334    0.244356    0.041350
    8.800000    1.708376    1.754886    2.109845   -0.329419    0.061224    0.067802
    8.900000    1.698406    1.957954    2.332306   -0.171907    0.048744    0.172269
    9.000000    1.713168    1.972865    1.820372   -0.156852    0.038936    0.042940
    9.100000    1.731697    1.900269    2.064679   -0.126365    0.082976   -0.044652
    9.200000    1.566686    1.887042    1.730415   -0.093703    0.089594    0.032839
    9.300000    1.665763    1.842843    2.072384   -0.240048    0.228079   -0.034113
    9.400000    1.744281    1.932311    1.922241   -0.126392    0.049959   -0.055082
    9.500000    1.689755    1.954255    1.959320   -0.235761   -0.051015   -0.033123
    9.600000    1.919955    1.870152    1.789749   -0.227388   -0.015121    0.023809
    9.700000    2.026822    2.168657    1.803846   -0.257845   -0.116021    0.136092
    9.800000    1.993152    1.976245    1.804627   -0.143651   -0.248513    0.093672
    9.900000    1.898640    1.899523    1.847569   -0.136847   -0.111230    0.076076
   10.000000    1.879507    2.017494    1.887098    0.040578   -0.200179    0.036069
   10.100000    1.841974    2.056842    2.295500   -0.004328   -0.267614    0.090778
   10.200000    2.016077    1.867974    2.055057    0.081986   -0.150010   -0.376290
   10.300000    2.040909    1.954412    2.183656   -0.018835   -0.148592    0.081127
   10.400000    2.166418    2.036043    1.910138    0.047421   -0.076500    0.074295
   10.500000    1.768289    1.801052    1.921738    0.035792   -0.090065   -0.132373
   10.600000    1.878970    1.875293    2.064538   -0.090421   -0.035954   -0.004249
   10.700000    1.994642    1.976316    2.131314    0.098359   -0.108251    0.086918
   10.800000    1.734125    1.926279    2.106978    0.040912   -0.099927    0.057364
   10.900000    1.834834    1.983308    2.055413    0.184559   -0.150324   -0.042204
   11.000000    1.850051    1.865822    1.981073    0.074708   -0.060203    0.068856
   11.100000    1.810366    1.886758    1.741100    0.074962    0.035689   -0.088022
   11.200000    1.845481    1.826687    1.893917    0.110611   -0.028049    0.065742
   11.300000    1.969119    1.725313    1.700462    0.164212    0.041018    0.091195
   11.400000    2.021925    1.892698    1.950471    0.144606   -0.038281   -0.012742
   11.500000    1.819070    1.863545    1.879370    0.095986   -0.060076    0.038041
   11.600000    1.888649    1.695836    1.867351    0.060354   -0.001701    0.117348
   11.700000    2.048063    1.629315    1.904367   -0.014862    0.069268    0.158897
   11.800000    1.825486    2.022125    1.925170   -0.009088   -0.090278    0.141973
   11.900000    2.006148    2.025633    2.082042    0.051943    0.029634    0.021845
   12.000000    1.766023    1.909462    1.827629    0.022305    0.075347   -0.060804
   12.100000    1.762335    1.707655    1.836374    0.121312    0.013666   -0.023332
   12.200000    1.722548    1.679918    1.762003    0.015806   -0.163107   -0.002185
   12.300000    1.757814    1.712795    1.645247    0.138814    0.085390   -0.053727
   12.400000    1.764718    1.744344    1.658931   -0.027360   -0.001874   -0.064933
   12.500000    1.881057    1.657785    1.834207   -0.087587    0.031703   -0.124443
   12.600000    1.664401    1.541643    1.572021    0.106279    0.079069   -0.038088
   12.700000    2.031069    1.828651    1.704142   -0.028026    0.034680   -0.095886
   12.800000    1.998963    1.715301    1.727918    0.064269   -0.011631    0.120356
   12.900000    1.972934    1.659387    1.672784   -0.071051   -0.102594   -0.035056
   13.000000    1.913378    1.636451    1.644609   -0.004716   -0.004155    0.028729
   13.500000    2.061303    2.009398    1.806966   -0.248048    0.100027   -0.057357
   14.000000    1.821992    1.851549    2.106422   -0.131831   -0.028838    0.009151
   14.500000    1.873161    1.627354    1.657973    0.071043    0.029351   -0.024794
   15.000000    1.930592    1.847231    1.735270    0.076401   -0.125683   -0.120233
   15.500000    1.870890    1.663941    1.843977    0.035484   -0.011139   -0.042183
   16.000000    1.620073    1.544556    1.580659   -0.036105   -0.017444   -0.051497
   16.500000    1.522598    1.502601    1.620679    0.060820    0.058130    0.070421
   17.000000    1.319127    1.391342    1.335211    0.022439    0.020592   -0.070849
   17.500000    1.299727    1.411239    1.455190    0.006200   -0.008239   -0.012399
   18.000000    1.229576    1.198203    1.324647    0.005222   -0.077928   -0.017688
   18.500000    1.327173    1.346647    1.239531    0.003442    0.040286    0.018984
   19.000000    1.468664    1.452938    1.338818   -0.073735    0.036017    0.082860
   19.500000    1.126352    1.075267    1.084259    0.026058   -0.001128   -0.013153
   20.000000    1.172762    1.077880    1.171808   -0.021665    0.014812   -0.055320
   20.500000    1.087035    0.920207    1.021031   -0.007229    0.063877   -0.055510
   21.000000    0.901179    0.830412    0.838641   -0.008738    0.025409   -0.004433
   21.500000    0.854642    0.959623    0.958433   -0.006162    0.087525   -0.032765
   22.000000    0.832310    0.836529    0.926929    0.020318    0.037567   -0.014396
   22.500000    0.952783    0.955742    0.967163    0.002347   -0.002866   -0.028360
```

Every transition under 30 eV was moved up by the 0.659 eV that brings the gap to HSE06's, with its dipole kept, and ε₁ was found again. That takes the mean static permittivity from 3.19 to 3.03, with principal values from 2.94 to 3.12.

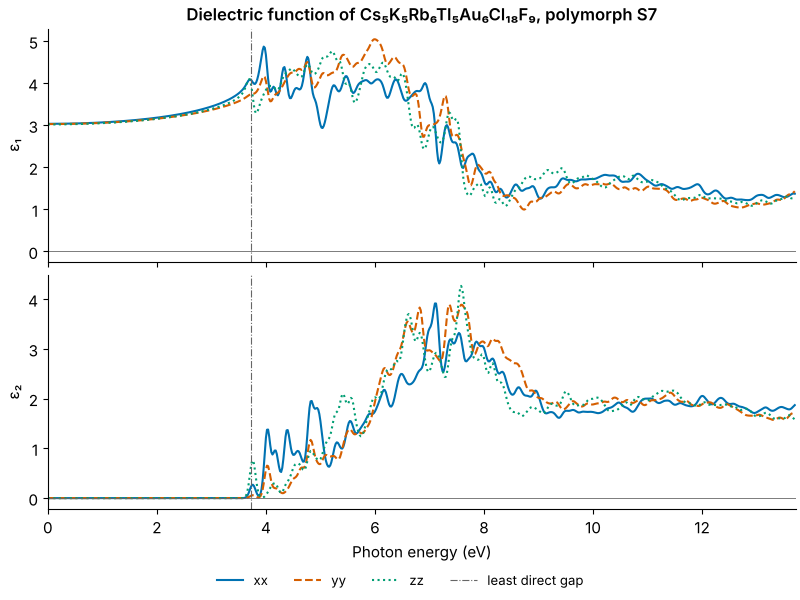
The real (top) and imaginary (bottom) diagonal parts of the dielectric tensor from independent transitions in r²SCAN+rVV10, moved up by 0.66 eV to HSE06's gap, smoothed by 0.05 eV.

The table gives the tensor that results, in the axes above, each value as a mean over 0.02 eV. The complex index is n + ik = √ε, the absorption coefficient is α = 4πk/λ, and the reflectance face on is |(√ε − 1)/(√ε + 1)|². In the table n, k and α are those of the mean of the tensor's diagonal, and R is the mean over its three principal polarisations.

| Energy (eV) | ε₁ xx | ε₁ yy | ε₁ zz | ε₁ xy | ε₁ xz | ε₁ yz | ε₂ xx | ε₂ yy | ε₂ zz | ε₂ xy | ε₂ xz | ε₂ yz | n | k | α (1/µm) | R (%) |
| --- | --- | --- | --- | --- | --- | --- | --- | --- | --- | --- | --- | --- | --- | --- | --- | --- |
| 0.0 | 3.04 | 3.03 | 3.02 | 0.08 | 0.03 | 0.00 | 0.00 | 0.00 | 0.00 | 0.00 | 0.00 | 0.00 | 1.740 | 0.000 | 0.00 | 7.3 |
| 0.5 | 3.04 | 3.04 | 3.03 | 0.09 | 0.03 | 0.00 | 0.00 | 0.00 | 0.00 | 0.00 | 0.00 | 0.00 | 1.742 | 0.000 | 0.00 | 7.3 |
| 1.0 | 3.07 | 3.06 | 3.05 | 0.09 | 0.03 | 0.00 | 0.00 | 0.00 | 0.00 | 0.00 | 0.00 | 0.00 | 1.749 | 0.000 | 0.00 | 7.4 |
| 1.5 | 3.11 | 3.10 | 3.09 | 0.10 | 0.03 | 0.00 | 0.00 | 0.00 | 0.00 | 0.00 | 0.00 | 0.00 | 1.761 | 0.000 | 0.00 | 7.6 |
| 2.0 | 3.18 | 3.16 | 3.15 | 0.11 | 0.03 | 0.00 | 0.00 | 0.00 | 0.00 | 0.00 | 0.00 | 0.00 | 1.779 | 0.000 | 0.00 | 7.9 |
| 2.5 | 3.28 | 3.24 | 3.25 | 0.13 | 0.02 | 0.00 | 0.00 | 0.00 | 0.00 | 0.00 | 0.00 | 0.00 | 1.805 | 0.000 | 0.00 | 8.2 |
| 2.8 | 3.37 | 3.31 | 3.32 | 0.14 | 0.02 | 0.00 | 0.00 | 0.00 | 0.00 | 0.00 | 0.00 | 0.00 | 1.826 | 0.000 | 0.00 | 8.5 |
| 2.9 | 3.41 | 3.34 | 3.35 | 0.15 | 0.02 | -0.01 | 0.00 | 0.00 | 0.00 | 0.00 | 0.00 | 0.00 | 1.835 | 0.000 | 0.00 | 8.7 |
| 3.0 | 3.45 | 3.37 | 3.39 | 0.16 | 0.01 | -0.01 | 0.00 | 0.00 | 0.00 | 0.00 | 0.00 | 0.00 | 1.844 | 0.000 | 0.00 | 8.8 |
| 3.1 | 3.49 | 3.40 | 3.42 | 0.17 | 0.01 | -0.01 | 0.00 | 0.00 | 0.00 | 0.00 | 0.00 | 0.00 | 1.854 | 0.000 | 0.00 | 9.0 |
| 3.2 | 3.54 | 3.43 | 3.47 | 0.18 | 0.00 | -0.01 | 0.00 | 0.00 | 0.00 | 0.00 | 0.00 | 0.00 | 1.866 | 0.000 | 0.00 | 9.1 |
| 3.3 | 3.60 | 3.47 | 3.52 | 0.20 | -0.01 | -0.02 | 0.00 | 0.00 | 0.00 | 0.00 | 0.00 | 0.00 | 1.879 | 0.000 | 0.00 | 9.3 |
| 3.4 | 3.67 | 3.52 | 3.58 | 0.22 | -0.02 | -0.02 | 0.00 | 0.00 | 0.00 | 0.00 | 0.00 | 0.00 | 1.894 | 0.000 | 0.00 | 9.5 |
| 3.5 | 3.76 | 3.57 | 3.66 | 0.25 | -0.04 | -0.03 | 0.00 | 0.00 | 0.00 | 0.00 | 0.00 | 0.00 | 1.913 | 0.000 | 0.00 | 9.8 |
| 3.6 | 3.88 | 3.63 | 3.79 | 0.29 | -0.09 | -0.05 | 0.00 | 0.00 | 0.00 | 0.00 | 0.00 | 0.00 | 1.941 | 0.000 | 0.00 | 10.2 |
| 3.7 | 4.16 | 3.74 | 4.29 | 0.39 | -0.31 | -0.17 | 0.00 | 0.00 | 0.00 | 0.00 | 0.00 | 0.00 | 2.015 | 0.000 | 0.00 | 11.3 |
| 3.8 | 3.76 | 3.70 | 2.72 | 0.24 | 0.47 | 0.26 | 0.04 | 0.01 | 0.12 | 0.02 | -0.05 | -0.04 | 1.842 | 0.016 | 0.61 | 8.7 |
| 3.9 | 4.36 | 3.94 | 3.59 | 0.53 | 0.10 | 0.05 | 0.00 | 0.00 | 0.00 | 0.00 | 0.00 | 0.00 | 1.990 | 0.000 | 0.00 | 10.9 |
| 4.0 | 6.52 | 4.97 | 3.87 | 1.92 | 0.16 | 0.13 | 1.25 | 0.59 | 0.03 | 0.85 | 0.10 | 0.07 | 2.267 | 0.137 | 5.56 | 14.6 |
| 4.1 | 3.67 | 3.52 | 3.80 | -0.17 | -0.21 | -0.11 | 0.49 | 0.17 | 0.45 | 0.21 | -0.12 | -0.04 | 1.916 | 0.097 | 4.01 | 10.0 |
| 4.2 | 2.69 | 3.64 | 3.59 | -0.38 | 0.59 | 0.21 | 0.65 | 0.17 | 0.24 | 0.27 | -0.26 | -0.17 | 1.821 | 0.098 | 4.16 | 8.9 |
| 4.3 | 4.12 | 3.89 | 4.09 | 0.04 | -0.04 | 0.02 | 0.00 | 0.00 | 0.00 | 0.00 | 0.00 | 0.00 | 2.007 | 0.000 | 0.00 | 11.2 |
| 4.4 | 2.50 | 4.03 | 3.92 | -0.28 | 0.58 | 0.12 | 2.02 | 0.11 | 0.34 | 0.38 | -0.70 | -0.14 | 1.879 | 0.220 | 9.79 | 11.8 |
| 4.5 | 3.70 | 4.20 | 4.39 | -0.04 | 0.30 | 0.17 | 0.59 | 0.43 | 0.71 | 0.10 | -0.31 | -0.16 | 2.029 | 0.142 | 6.47 | 11.8 |
| 4.6 | 3.82 | 4.55 | 4.31 | 0.11 | 0.44 | 0.01 | 1.03 | 0.33 | 0.66 | 0.28 | -0.40 | -0.10 | 2.062 | 0.163 | 7.62 | 12.5 |
| 4.7 | 4.07 | 4.16 | 4.25 | 0.27 | 0.56 | 0.23 | 0.75 | 0.50 | 0.41 | -0.21 | -0.16 | -0.11 | 2.044 | 0.135 | 6.43 | 12.0 |
| 4.8 | 5.52 | 4.79 | 4.43 | 1.11 | 0.40 | 0.54 | 3.03 | 1.86 | 1.43 | 1.87 | -0.41 | -0.43 | 2.265 | 0.465 | 22.63 | 16.6 |
| 4.9 | 4.10 | 3.83 | 4.21 | 0.22 | 0.76 | 0.57 | 1.40 | 0.49 | 0.68 | 0.53 | 0.23 | 0.23 | 2.023 | 0.212 | 10.52 | 11.8 |
| 5.0 | 3.02 | 4.05 | 4.43 | -0.47 | 0.09 | 0.17 | 1.55 | 0.48 | 0.58 | 0.12 | -0.18 | 0.01 | 1.970 | 0.221 | 11.19 | 11.6 |
| 5.1 | 3.16 | 3.92 | 4.50 | -0.40 | 0.35 | 0.15 | 0.61 | 0.93 | 1.06 | 0.39 | 0.19 | 0.35 | 1.977 | 0.219 | 11.33 | 11.2 |
| 5.2 | 4.01 | 4.30 | 4.85 | 0.03 | 0.50 | 0.26 | 0.38 | 0.75 | 0.82 | 0.25 | 0.15 | 0.14 | 2.100 | 0.155 | 8.16 | 12.8 |
| 5.3 | 3.82 | 4.07 | 3.84 | -0.55 | -0.21 | -0.39 | 1.27 | 0.76 | 1.55 | 0.22 | 0.20 | 0.44 | 1.999 | 0.298 | 16.00 | 12.3 |
| 5.4 | 4.02 | 4.91 | 4.83 | -0.23 | 0.07 | -0.17 | 0.74 | 0.92 | 3.05 | -0.03 | -0.31 | 0.56 | 2.172 | 0.361 | 19.76 | 15.2 |
| 5.5 | 4.38 | 4.74 | 4.21 | -0.28 | 0.54 | -0.43 | 1.98 | 1.64 | 2.01 | 0.58 | 0.65 | 0.31 | 2.153 | 0.436 | 24.30 | 15.2 |
| 5.6 | 3.35 | 4.08 | 2.91 | -0.22 | 0.11 | 0.12 | 1.59 | 1.27 | 2.19 | 0.06 | 0.27 | -0.66 | 1.909 | 0.442 | 25.06 | 12.2 |
| 5.7 | 3.76 | 4.04 | 3.50 | -0.49 | 0.25 | 0.15 | 1.74 | 1.60 | 1.53 | 0.54 | -0.09 | 0.01 | 1.984 | 0.410 | 23.69 | 12.8 |
| 5.8 | 3.90 | 4.66 | 4.40 | -0.16 | 0.19 | 0.09 | 1.48 | 0.99 | 1.14 | -0.12 | -0.19 | -0.05 | 2.099 | 0.287 | 16.85 | 13.4 |
| 5.9 | 3.95 | 4.93 | 4.51 | 0.04 | 0.19 | 0.39 | 1.93 | 1.41 | 1.39 | -0.39 | 0.39 | -0.09 | 2.145 | 0.367 | 21.96 | 14.6 |
| 6.0 | 4.33 | 5.23 | 4.40 | -0.05 | 0.06 | 0.09 | 1.94 | 2.28 | 2.24 | 0.18 | 0.48 | 0.36 | 2.211 | 0.487 | 29.62 | 16.2 |
| 6.1 | 3.81 | 4.61 | 4.29 | -0.09 | -0.20 | 0.28 | 2.49 | 2.96 | 2.33 | 0.71 | 0.14 | 0.32 | 2.145 | 0.604 | 37.33 | 16.4 |
| 6.2 | 3.03 | 3.45 | 3.96 | -0.44 | 0.00 | -0.31 | 2.78 | 2.55 | 2.66 | 0.08 | 0.01 | 0.36 | 1.983 | 0.672 | 42.23 | 15.4 |
| 6.3 | 3.78 | 4.33 | 3.74 | -0.40 | -0.17 | -0.39 | 1.77 | 2.11 | 2.02 | -0.14 | 0.35 | 0.00 | 2.045 | 0.481 | 30.74 | 14.0 |
| 6.4 | 4.35 | 4.64 | 3.73 | -0.22 | -0.01 | -0.25 | 2.30 | 3.06 | 2.79 | 0.01 | 0.24 | 0.35 | 2.153 | 0.631 | 40.92 | 16.8 |
| 6.5 | 3.86 | 4.77 | 4.93 | -0.14 | -0.21 | -0.09 | 2.96 | 3.59 | 3.36 | 0.32 | 0.08 | 0.78 | 2.249 | 0.734 | 48.36 | 19.0 |
| 6.6 | 3.51 | 3.72 | 3.70 | -0.27 | 0.20 | -0.51 | 2.60 | 4.63 | 4.21 | 0.44 | 0.12 | 0.56 | 2.112 | 0.903 | 60.44 | 19.7 |
| 6.7 | 3.55 | 3.57 | 2.30 | -0.45 | -0.25 | -0.29 | 2.42 | 3.32 | 3.01 | 0.31 | 0.19 | 0.27 | 1.927 | 0.756 | 51.37 | 16.1 |
| 6.8 | 3.78 | 4.08 | 3.59 | -0.63 | 0.34 | -1.34 | 2.15 | 2.92 | 3.01 | -0.07 | 0.04 | -0.12 | 2.060 | 0.654 | 45.05 | 16.2 |
| 6.9 | 4.17 | 2.89 | 2.49 | 0.22 | -0.57 | 0.26 | 2.84 | 2.89 | 3.18 | 0.08 | -0.27 | -0.24 | 1.941 | 0.765 | 53.47 | 16.3 |
| 7.0 | 2.82 | 3.02 | 2.99 | -0.65 | 0.54 | -0.35 | 3.87 | 3.17 | 2.45 | 0.78 | -0.54 | -0.40 | 1.906 | 0.830 | 58.91 | 17.1 |
| 7.1 | 4.15 | 3.04 | 2.93 | -1.08 | 0.86 | -0.35 | 3.88 | 2.92 | 3.07 | -0.11 | 0.73 | -0.02 | 2.011 | 0.819 | 58.92 | 17.4 |
| 7.2 | 2.14 | 3.05 | 2.56 | 0.03 | 0.06 | 0.08 | 2.46 | 2.87 | 2.89 | -0.31 | 0.21 | -0.41 | 1.782 | 0.770 | 56.17 | 14.5 |
| 7.3 | 3.32 | 4.11 | 2.72 | 0.60 | -0.12 | 0.14 | 2.71 | 3.16 | 2.36 | -0.02 | 0.23 | -0.40 | 1.968 | 0.697 | 51.59 | 15.4 |
| 7.4 | 2.18 | 2.11 | 2.97 | -0.50 | -0.04 | 1.00 | 3.20 | 3.07 | 3.60 | -0.66 | 0.10 | -0.35 | 1.803 | 0.912 | 68.41 | 17.5 |
| 7.5 | 2.79 | 2.86 | 3.66 | -0.05 | 0.68 | 0.92 | 3.16 | 3.51 | 3.06 | -0.62 | 0.05 | 0.05 | 1.949 | 0.832 | 63.24 | 17.4 |
| 7.6 | 1.21 | 1.56 | 0.66 | 0.10 | -0.66 | -0.98 | 3.37 | 3.80 | 4.77 | 0.35 | 1.15 | 1.42 | 1.626 | 1.224 | 94.29 | 22.1 |
| 7.7 | 2.50 | 2.19 | 1.33 | 0.60 | -0.09 | 0.58 | 3.18 | 4.12 | 3.81 | 0.95 | 0.79 | 1.06 | 1.763 | 1.050 | 81.95 | 19.1 |
| 7.8 | 2.79 | 1.78 | 1.67 | -0.27 | -0.02 | 0.16 | 2.87 | 3.06 | 2.86 | 0.68 | -0.21 | 0.05 | 1.685 | 0.871 | 68.83 | 15.7 |
| 7.9 | 1.54 | 1.87 | 1.40 | -0.07 | -0.32 | -0.51 | 3.11 | 4.10 | 2.89 | 0.08 | 0.44 | 0.38 | 1.633 | 1.031 | 82.58 | 18.3 |
| 8.0 | 1.61 | 1.88 | 0.89 | -0.59 | -0.13 | -0.75 | 3.56 | 3.22 | 3.35 | -0.25 | 0.60 | -0.02 | 1.603 | 1.053 | 85.37 | 19.4 |
| 8.1 | 1.68 | 1.95 | 1.65 | -0.15 | -0.20 | 0.01 | 2.73 | 2.89 | 2.34 | 0.46 | -0.30 | -0.35 | 1.573 | 0.844 | 69.26 | 14.1 |
| 8.2 | 1.11 | 1.51 | 0.77 | -0.02 | -0.49 | -0.42 | 2.85 | 2.47 | 2.46 | -0.18 | 0.30 | -0.03 | 1.407 | 0.923 | 76.67 | 15.9 |
| 8.3 | 1.83 | 1.11 | 1.45 | 0.01 | -0.08 | -0.38 | 2.47 | 2.75 | 2.44 | -0.11 | 0.43 | -0.08 | 1.485 | 0.861 | 72.39 | 14.4 |
| 8.4 | 0.95 | 1.46 | 0.86 | -0.38 | 0.04 | -0.06 | 2.07 | 2.59 | 1.87 | 0.09 | 0.08 | 0.10 | 1.327 | 0.820 | 69.81 | 13.1 |
| 8.5 | 1.34 | 1.20 | 1.25 | -0.19 | -0.18 | -0.12 | 2.10 | 2.96 | 1.81 | -0.16 | 0.11 | -0.33 | 1.392 | 0.822 | 70.82 | 12.9 |
| 8.6 | 1.78 | 1.18 | 1.54 | -0.06 | -0.07 | 0.24 | 2.28 | 2.98 | 1.89 | 0.06 | -0.04 | -0.27 | 1.469 | 0.811 | 70.73 | 13.2 |
| 8.7 | 1.45 | 1.04 | 1.72 | -0.29 | 0.11 | 0.07 | 2.02 | 2.52 | 1.53 | 0.01 | 0.03 | 0.01 | 1.390 | 0.728 | 64.19 | 11.3 |
| 8.8 | 1.53 | 1.10 | 1.82 | -0.17 | -0.02 | 0.01 | 2.20 | 1.92 | 1.69 | -0.17 | 0.12 | -0.08 | 1.400 | 0.692 | 61.73 | 10.5 |
| 8.9 | 1.73 | 1.38 | 1.76 | 0.02 | -0.27 | -0.01 | 1.89 | 2.39 | 2.03 | -0.08 | 0.17 | -0.16 | 1.462 | 0.719 | 64.83 | 11.3 |
| 9.0 | 1.33 | 1.40 | 1.73 | -0.27 | -0.08 | 0.05 | 1.92 | 1.94 | 1.93 | 0.17 | -0.14 | -0.14 | 1.400 | 0.688 | 62.80 | 10.3 |
| 9.1 | 1.33 | 1.26 | 1.95 | -0.16 | -0.19 | 0.02 | 1.59 | 1.98 | 1.75 | -0.09 | -0.07 | 0.07 | 1.386 | 0.640 | 59.01 | 9.4 |
| 9.2 | 1.47 | 1.38 | 2.00 | -0.31 | -0.09 | 0.06 | 1.78 | 1.84 | 2.03 | 0.05 | 0.01 | 0.18 | 1.432 | 0.659 | 61.42 | 10.0 |
| 9.3 | 1.42 | 1.51 | 1.85 | -0.19 | -0.04 | 0.12 | 1.86 | 1.87 | 1.79 | -0.13 | 0.11 | 0.07 | 1.419 | 0.648 | 61.07 | 9.6 |
| 9.4 | 1.78 | 1.48 | 2.01 | -0.22 | -0.08 | -0.07 | 1.55 | 1.79 | 1.72 | -0.09 | 0.06 | 0.04 | 1.448 | 0.583 | 55.50 | 8.7 |
| 9.5 | 1.60 | 1.54 | 1.61 | -0.05 | -0.05 | -0.06 | 1.74 | 1.78 | 2.41 | -0.11 | 0.09 | 0.34 | 1.434 | 0.688 | 66.27 | 10.3 |
| 9.6 | 1.78 | 1.61 | 1.46 | -0.17 | -0.15 | -0.05 | 1.77 | 2.01 | 1.84 | -0.27 | 0.05 | 0.07 | 1.431 | 0.655 | 63.72 | 9.7 |
| 9.7 | 1.60 | 1.50 | 1.69 | -0.01 | -0.13 | -0.13 | 1.71 | 1.77 | 1.79 | -0.23 | -0.02 | 0.08 | 1.408 | 0.623 | 61.28 | 9.0 |
| 9.8 | 1.77 | 1.60 | 1.67 | -0.05 | -0.03 | -0.06 | 1.83 | 1.72 | 1.78 | -0.15 | 0.11 | 0.03 | 1.436 | 0.619 | 61.52 | 9.1 |
| 9.9 | 1.72 | 1.57 | 1.82 | -0.06 | -0.16 | -0.04 | 1.72 | 2.01 | 2.16 | -0.17 | 0.15 | 0.08 | 1.467 | 0.670 | 67.19 | 10.2 |
| 10.0 | 1.71 | 1.57 | 1.75 | 0.09 | -0.10 | -0.09 | 1.81 | 1.94 | 1.99 | -0.04 | -0.04 | 0.15 | 1.453 | 0.657 | 66.63 | 9.9 |
| 10.1 | 1.77 | 1.46 | 1.54 | -0.04 | 0.02 | -0.21 | 1.61 | 1.91 | 1.98 | -0.13 | -0.04 | 0.06 | 1.417 | 0.648 | 66.29 | 9.6 |
| 10.2 | 1.83 | 1.58 | 1.46 | 0.00 | -0.06 | -0.11 | 1.75 | 2.03 | 1.91 | -0.24 | 0.01 | -0.10 | 1.435 | 0.661 | 68.36 | 9.9 |
| 10.3 | 1.73 | 1.62 | 1.60 | 0.03 | 0.08 | -0.23 | 1.73 | 1.90 | 1.65 | -0.13 | 0.03 | -0.12 | 1.425 | 0.618 | 64.50 | 9.0 |
| 10.4 | 1.82 | 1.56 | 1.63 | 0.07 | -0.04 | -0.10 | 1.89 | 2.15 | 1.77 | -0.05 | 0.03 | -0.02 | 1.454 | 0.666 | 70.20 | 10.1 |
| 10.5 | 1.57 | 1.42 | 1.75 | 0.14 | -0.09 | -0.01 | 2.07 | 2.02 | 1.96 | -0.22 | -0.05 | -0.04 | 1.439 | 0.700 | 74.49 | 10.7 |
| 10.6 | 1.70 | 1.57 | 1.77 | 0.17 | -0.11 | -0.15 | 1.80 | 1.99 | 2.08 | -0.11 | 0.10 | -0.11 | 1.459 | 0.671 | 72.09 | 10.2 |
| 10.7 | 1.69 | 1.47 | 1.85 | 0.10 | -0.09 | -0.13 | 1.68 | 1.86 | 1.69 | -0.03 | 0.09 | -0.10 | 1.428 | 0.611 | 66.24 | 9.0 |
| 10.8 | 1.87 | 1.59 | 1.71 | 0.10 | -0.17 | 0.01 | 1.86 | 1.97 | 1.94 | -0.10 | 0.07 | -0.19 | 1.467 | 0.656 | 71.80 | 10.1 |
| 10.9 | 1.77 | 1.40 | 1.55 | 0.10 | 0.03 | 0.05 | 1.91 | 1.74 | 1.88 | 0.06 | -0.06 | -0.20 | 1.414 | 0.652 | 72.04 | 9.6 |
| 11.0 | 1.66 | 1.62 | 1.60 | 0.06 | -0.07 | 0.09 | 1.87 | 1.81 | 1.85 | -0.01 | 0.02 | -0.08 | 1.429 | 0.644 | 71.82 | 9.5 |
| 11.1 | 1.59 | 1.42 | 1.60 | 0.09 | -0.09 | 0.02 | 1.99 | 1.93 | 2.13 | 0.00 | 0.04 | -0.07 | 1.426 | 0.708 | 79.61 | 10.7 |
| 11.2 | 1.61 | 1.46 | 1.64 | 0.06 | -0.06 | -0.01 | 1.90 | 2.04 | 2.16 | -0.02 | 0.08 | -0.05 | 1.439 | 0.708 | 80.36 | 10.8 |
| 11.3 | 1.59 | 1.51 | 1.44 | 0.10 | -0.01 | 0.01 | 2.16 | 2.10 | 2.28 | -0.18 | 0.09 | -0.11 | 1.442 | 0.755 | 86.44 | 11.7 |
| 11.4 | 1.59 | 1.49 | 1.42 | 0.15 | -0.14 | 0.01 | 2.11 | 2.36 | 2.28 | 0.12 | -0.02 | -0.32 | 1.449 | 0.775 | 89.56 | 12.1 |
| 11.5 | 1.45 | 1.08 | 1.22 | 0.03 | -0.07 | 0.19 | 1.85 | 2.05 | 2.21 | 0.06 | 0.08 | 0.00 | 1.349 | 0.755 | 87.97 | 11.5 |
| 11.6 | 1.49 | 1.19 | 1.12 | 0.03 | -0.06 | 0.05 | 1.99 | 1.97 | 2.03 | -0.06 | -0.12 | 0.08 | 1.348 | 0.741 | 87.06 | 11.1 |
| 11.7 | 1.49 | 1.31 | 1.34 | 0.04 | -0.07 | 0.12 | 1.87 | 1.94 | 1.84 | 0.04 | 0.04 | 0.00 | 1.363 | 0.691 | 81.93 | 10.1 |
| 11.8 | 1.53 | 1.19 | 1.29 | 0.05 | -0.02 | 0.00 | 1.76 | 1.77 | 1.86 | 0.05 | -0.08 | -0.09 | 1.337 | 0.672 | 80.41 | 9.6 |
| 11.9 | 1.64 | 1.13 | 1.29 | 0.09 | 0.01 | 0.10 | 1.81 | 1.93 | 1.75 | 0.16 | -0.05 | -0.11 | 1.348 | 0.680 | 81.98 | 9.9 |
| 12.0 | 1.47 | 1.29 | 1.34 | 0.05 | -0.12 | 0.02 | 2.06 | 1.90 | 1.90 | 0.10 | -0.01 | 0.02 | 1.370 | 0.713 | 86.75 | 10.6 |
| 12.1 | 1.35 | 1.26 | 1.27 | -0.05 | 0.00 | 0.06 | 2.04 | 1.95 | 1.84 | 0.13 | -0.01 | -0.09 | 1.347 | 0.722 | 88.60 | 10.7 |
| 12.2 | 1.41 | 1.11 | 1.25 | -0.01 | -0.03 | 0.18 | 1.75 | 1.93 | 1.84 | 0.05 | 0.01 | -0.14 | 1.320 | 0.697 | 86.24 | 10.2 |
| 12.3 | 1.47 | 1.18 | 1.27 | -0.01 | -0.06 | 0.06 | 2.02 | 1.87 | 1.85 | 0.25 | -0.03 | -0.01 | 1.347 | 0.710 | 88.52 | 10.4 |
| 12.4 | 1.27 | 1.34 | 1.26 | -0.06 | -0.07 | -0.07 | 2.09 | 1.90 | 1.95 | -0.09 | 0.13 | -0.11 | 1.351 | 0.732 | 92.01 | 10.9 |
| 12.5 | 1.22 | 1.02 | 1.12 | -0.01 | -0.17 | 0.11 | 2.01 | 1.98 | 1.94 | 0.06 | 0.06 | 0.04 | 1.302 | 0.759 | 96.10 | 11.5 |
| 12.6 | 1.21 | 1.00 | 1.14 | -0.04 | -0.15 | 0.01 | 1.95 | 1.78 | 1.86 | 0.11 | 0.01 | -0.01 | 1.281 | 0.727 | 92.86 | 10.7 |
| 12.7 | 1.29 | 1.01 | 1.16 | 0.00 | -0.18 | 0.03 | 1.90 | 1.68 | 1.71 | 0.08 | -0.09 | -0.06 | 1.277 | 0.690 | 88.79 | 9.8 |
| 12.8 | 1.24 | 1.07 | 1.18 | -0.10 | -0.15 | 0.05 | 1.78 | 1.60 | 1.72 | 0.06 | -0.08 | -0.03 | 1.270 | 0.669 | 86.85 | 9.4 |
| 12.9 | 1.14 | 1.05 | 1.00 | -0.05 | -0.05 | 0.19 | 1.80 | 1.72 | 1.91 | -0.03 | 0.03 | -0.02 | 1.259 | 0.719 | 94.01 | 10.5 |
| 13.0 | 1.39 | 1.15 | 1.19 | -0.15 | -0.12 | 0.06 | 1.66 | 1.57 | 1.59 | 0.05 | -0.06 | 0.05 | 1.280 | 0.628 | 82.76 | 8.6 |
| 13.1 | 1.39 | 1.05 | 1.30 | -0.12 | -0.05 | 0.06 | 1.72 | 1.63 | 1.59 | 0.01 | 0.00 | -0.07 | 1.287 | 0.639 | 84.90 | 8.8 |
| 13.2 | 1.18 | 1.11 | 1.18 | 0.01 | -0.01 | 0.15 | 1.98 | 1.59 | 1.79 | -0.03 | -0.27 | -0.01 | 1.280 | 0.697 | 93.31 | 9.9 |
| 13.3 | 1.21 | 1.07 | 1.09 | -0.14 | -0.01 | 0.05 | 1.75 | 1.47 | 1.55 | 0.05 | -0.04 | 0.12 | 1.239 | 0.642 | 86.49 | 8.7 |
| 13.4 | 1.29 | 1.25 | 1.20 | -0.15 | 0.13 | 0.01 | 1.73 | 1.51 | 1.62 | -0.05 | -0.08 | 0.05 | 1.283 | 0.631 | 85.72 | 8.6 |
| 13.5 | 1.29 | 1.24 | 1.27 | -0.09 | -0.08 | 0.06 | 1.75 | 1.47 | 1.50 | 0.09 | -0.04 | 0.02 | 1.283 | 0.614 | 84.00 | 8.2 |
| 13.6 | 1.28 | 1.46 | 1.26 | -0.15 | -0.05 | 0.14 | 1.76 | 1.70 | 1.82 | -0.09 | -0.07 | 0.03 | 1.331 | 0.661 | 91.15 | 9.4 |
| 13.7 | 1.35 | 1.51 | 1.31 | -0.06 | -0.06 | 0.22 | 1.90 | 1.77 | 1.56 | -0.09 | -0.07 | 0.05 | 1.345 | 0.648 | 90.01 | 9.2 |
| 14.0 | 1.14 | 1.21 | 1.25 | 0.05 | -0.05 | -0.04 | 1.86 | 1.75 | 1.82 | -0.03 | 0.06 | 0.29 | 1.298 | 0.697 | 98.91 | 10.0 |
| 14.5 | 1.10 | 1.20 | 1.31 | 0.05 | -0.04 | 0.01 | 1.76 | 1.87 | 1.94 | 0.06 | 0.02 | 0.06 | 1.307 | 0.710 | 104.37 | 10.3 |
| 15.0 | 0.87 | 0.92 | 0.97 | 0.04 | -0.07 | -0.05 | 1.78 | 1.72 | 1.80 | -0.08 | 0.02 | -0.02 | 1.207 | 0.733 | 111.41 | 10.7 |
| 15.5 | 0.80 | 0.85 | 0.70 | 0.00 | 0.02 | -0.11 | 2.01 | 1.95 | 2.07 | -0.06 | -0.01 | 0.14 | 1.212 | 0.828 | 130.13 | 13.1 |
| 16.0 | 0.60 | 0.50 | 0.60 | 0.02 | 0.01 | -0.01 | 1.90 | 1.74 | 1.82 | 0.01 | -0.08 | 0.01 | 1.112 | 0.817 | 132.47 | 13.3 |
| 16.5 | 0.55 | 0.67 | 0.58 | 0.01 | 0.07 | 0.04 | 1.68 | 1.53 | 1.76 | 0.03 | 0.11 | -0.02 | 1.087 | 0.762 | 127.50 | 11.9 |
| 17.0 | 0.39 | 0.38 | 0.44 | 0.06 | -0.05 | -0.03 | 1.50 | 1.66 | 1.64 | 0.05 | -0.01 | -0.01 | 1.014 | 0.790 | 136.17 | 13.4 |
| 17.5 | 0.37 | 0.35 | 0.41 | 0.00 | 0.00 | 0.03 | 1.39 | 1.36 | 1.33 | 0.01 | 0.06 | -0.02 | 0.947 | 0.719 | 127.58 | 12.1 |
| 18.0 | 0.48 | 0.34 | 0.39 | 0.00 | -0.02 | 0.04 | 1.32 | 1.38 | 1.35 | 0.07 | -0.05 | -0.11 | 0.952 | 0.710 | 129.46 | 11.7 |
| 18.5 | 0.45 | 0.33 | 0.33 | 0.00 | 0.01 | 0.00 | 1.28 | 1.38 | 1.32 | 0.04 | -0.01 | 0.00 | 0.935 | 0.710 | 133.10 | 12.0 |
| 19.0 | 0.38 | 0.35 | 0.29 | -0.04 | 0.02 | 0.02 | 1.19 | 1.16 | 1.16 | -0.02 | -0.01 | -0.01 | 0.884 | 0.663 | 127.61 | 11.4 |
| 19.5 | 0.42 | 0.45 | 0.44 | 0.00 | 0.01 | -0.01 | 1.34 | 1.30 | 1.16 | 0.00 | -0.02 | 0.05 | 0.941 | 0.672 | 132.81 | 10.8 |
| 20.0 | 0.29 | 0.22 | 0.28 | -0.02 | -0.04 | 0.06 | 1.20 | 1.21 | 1.21 | 0.05 | -0.01 | 0.06 | 0.865 | 0.697 | 141.24 | 12.8 |
| 20.5 | 0.24 | 0.17 | 0.21 | -0.02 | -0.02 | 0.05 | 1.10 | 1.05 | 1.08 | 0.00 | -0.04 | 0.02 | 0.809 | 0.668 | 138.71 | 13.0 |
| 21.0 | 0.25 | 0.23 | 0.29 | -0.05 | -0.02 | 0.05 | 0.98 | 0.86 | 0.96 | -0.03 | -0.04 | 0.04 | 0.783 | 0.597 | 127.11 | 11.5 |
| 21.5 | 0.18 | 0.28 | 0.32 | 0.00 | -0.01 | -0.01 | 0.99 | 0.93 | 0.89 | -0.01 | -0.01 | 0.07 | 0.786 | 0.598 | 130.26 | 11.4 |
| 22.0 | 0.21 | 0.25 | 0.25 | 0.00 | 0.04 | -0.01 | 0.96 | 0.92 | 0.97 | 0.01 | 0.00 | 0.02 | 0.780 | 0.609 | 135.77 | 11.9 |
| 22.5 | 0.28 | 0.25 | 0.16 | -0.02 | -0.03 | -0.02 | 0.98 | 0.95 | 0.95 | 0.03 | -0.04 | 0.07 | 0.779 | 0.616 | 140.46 | 12.1 |
| 23.0 | 0.10 | 0.17 | 0.24 | -0.04 | 0.00 | 0.00 | 0.86 | 0.97 | 0.98 | 0.00 | 0.02 | 0.02 | 0.750 | 0.626 | 145.98 | 13.3 |

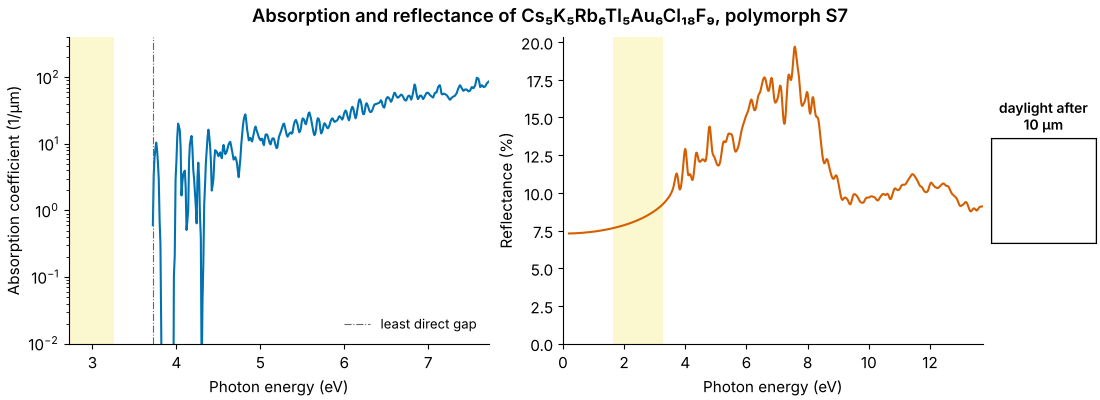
The absorption coefficient of the mean permittivity (left), and the reflectance face on as a mean over polarisations, smoothed by 0.05 eV (middle), moved up by 0.66 eV to HSE06's gap. Yellow marks the visible range. The square is the colour of daylight after 10 µm of the crystal, with no loss to reflection.

Daylight that has passed 10 µm of the crystal has the CIELAB coordinates L* 100, a* 0, b* 0, which is colourless. With no shift it has L* 100, a* 0, b* 1, which is colourless. Daylight and the eye are the CIE's standards, D65 and the observer of 1931. Excitons, which are left out, absorb below the gap, and so could colour it.

These are the most prominent peaks of the mean ε₂ between bands below 14 eV, after smoothing by 0.1 eV. The shares are those of the transitions within 0.25 eV of each, by the shells on which they start and end.

| Energy (eV) | ε₂ | Largest shares |
| --- | --- | --- |
| 4.08 | 0.51 | many pairs of shells |
| 7.56 | 3.54 | many pairs of shells |

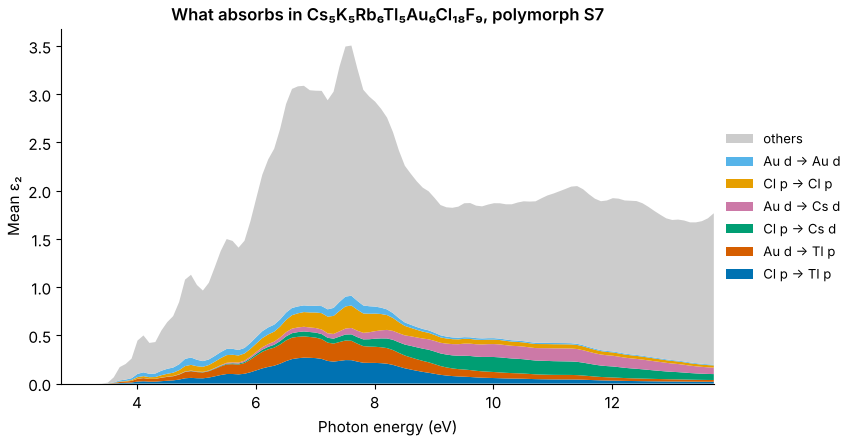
The mean ε₂, moved up by 0.66 eV to HSE06's gap, smoothed by 0.1 eV and split by the shells on which its transitions start and end. The shares are those at the coarser mesh's points, by the states' weights in the atoms' spheres.

#### Energy loss and films

A fast electron loses energy in proportion to −Im(1/ε), which peaks at a plasmon, where ε₁ passes through zero. A peak at which ε₁ stays far from zero comes from transitions between bands, and the main plasmon can lie above the range shown. Local fields, which are left out, move such peaks, and transitions above 30 eV count here only by their static part. The curve is highest near the end of its range, and isn't reliable there, since local fields can damp such a rise strongly and the calculated bands are running out.

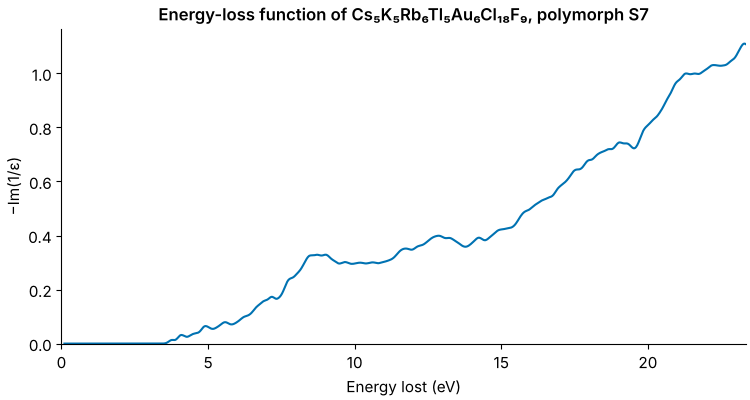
The loss function of the mean permittivity, as fast electrons would see it at small angles, moved up by 0.66 eV to HSE06's gap, smoothed by 0.1 eV.

A free-standing film of thickness d passes the share |(1 − r²) e^(iδ) / (1 − r² e^(2iδ))|² of the light, with r = (√ε − 1)/(√ε + 1) and δ = 2π √ε d/λ. The table gives it in %, for the mean permittivity.

| Wavelength (nm) | 50 nm | 200 nm | 1000 nm |
| --- | --- | --- | --- |
| 193 | 9.2 | 0.0 | 0.0 |
| 248 | 48.7 | 8.5 | 0.0 |
| 355 | 67.8 | 90.5 | 82.7 |
| 405 | 70.4 | 89.7 | 93.2 |
| 486 | 75.0 | 71.8 | 72.4 |
| 589 | 80.1 | 87.6 | 98.9 |
| 656 | 82.9 | 97.7 | 74.8 |
| 1064 | 92.1 | 78.8 | 81.8 |
| 1550 | 96.0 | 74.9 | 85.1 |
| 2500 | 98.4 | 83.2 | 76.6 |

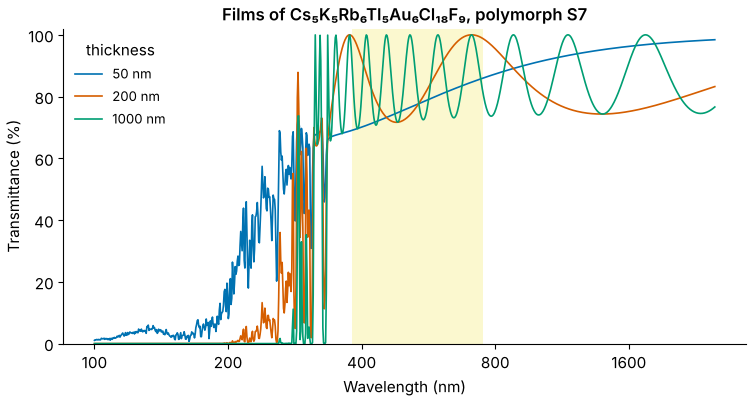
The transmittance of free-standing films of fine grains, with their interference fringes, moved up by 0.66 eV to HSE06's gap. Yellow marks the visible range.

#### Refractive index

Under the gap the principal indices are the roots of the tensor's eigenvalues, and the birefringence is the greatest less the least. The lattice's part, which lowers the index in the infrared, is left out.

| Wavelength (nm) | Least | Middle | Greatest | Mean | Birefringence |
| --- | --- | --- | --- | --- | --- |
| 355 | 1.843 | 1.909 | 1.981 | 1.911 | 0.139 |
| 405 | 1.805 | 1.847 | 1.897 | 1.850 | 0.093 |
| 486 | 1.773 | 1.805 | 1.846 | 1.808 | 0.073 |
| 589 | 1.753 | 1.781 | 1.817 | 1.783 | 0.064 |
| 656 | 1.745 | 1.772 | 1.806 | 1.774 | 0.061 |
| 1064 | 1.726 | 1.750 | 1.781 | 1.752 | 0.055 |
| 1550 | 1.720 | 1.744 | 1.773 | 1.746 | 0.053 |
| 2500 | 1.717 | 1.740 | 1.769 | 1.742 | 0.052 |
| 5000 | 1.716 | 1.739 | 1.768 | 1.741 | 0.052 |

The Abbe number is (n₅₈₉ − 1)/(n₄₈₆ − n₆₅₆) = 0.7834/0.03382 = 23. Infrared phonons and excitons, which are missing, would both lower it.

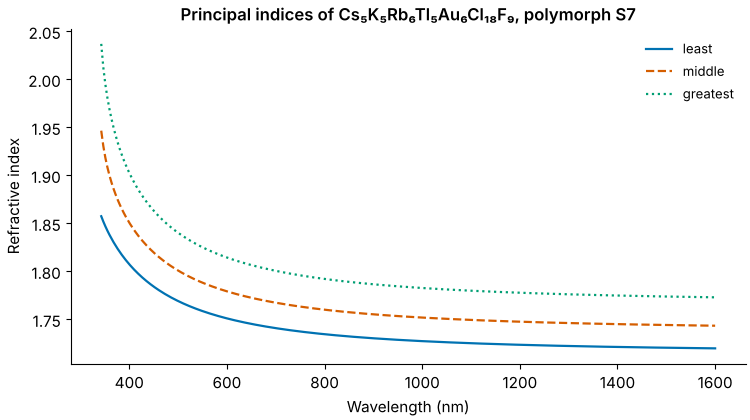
The three principal refractive indices where the crystal doesn't absorb by direct transitions, moved up by 0.66 eV to HSE06's gap. The lattice's part is left out.

Up to 2.79 eV the mean permittivity fits Sellmeier's form n² = 2.0278 + 1.0010 λ²/(λ² − 0.04585), with λ in µm, and misses by 2.1e-04 as a root mean square. From it come the group index, n − λ dn/dλ, and the dispersion of the group velocity, λ³/(2πc²) d²n/dλ². The lattice's part, which turns the dispersion negative in the infrared, is left out.

| Wavelength (nm) | Index | Group index | Dispersion (fs²/mm) |
| --- | --- | --- | --- |
| 486 | 1.808 | 1.974 | 551 |
| 589 | 1.784 | 1.882 | 365 |
| 656 | 1.774 | 1.850 | 300 |
| 1064 | 1.752 | 1.778 | 149 |
| 1550 | 1.746 | 1.757 | 96 |
| 2500 | 1.742 | 1.747 | 57 |

#### Excitons

The band structure's run gave the edges' curvatures along x, y and z, as inverse masses in units of the free electron's: 0.136, -0.010, 0.399 for holes and 0.231, 0.042, 0.157 for electrons. Their means are 0.175 and 0.143, so the reduced mass is μ = 1/(0.175 + 0.143) = 3.141. With the electronic permittivity ε = 3.03, the hydrogen model binds an exciton by 13.606 eV × μ/ε² = 4660 meV, at a radius of 0.529 Å × ε/μ = 0.5 Å. That radius is under 8 Å, the least at which the model is trusted here, so the number only says that the exciton is tightly bound.

#### As a solar absorber

A film of thickness d with a mirror behind it absorbs the share 1 − exp(−2αd) of each energy in the standard spectrum AM1.5G (ASTM G173, 1000 W/m²), which gives its short-circuit current J. Its dark current is taken as the emission of a perfect absorber with its gap of 3.7193 eV, without spin–orbit coupling, at 300 K: J₀ = 2πq (kT)³ (x² + 2x + 2) exp(−x)/(h³c²) = 1.89e-56 mA/cm², with q the electron's charge and x the gap over kT. So a weak edge lowers the current, and isn't allowed to raise the open-circuit voltage, V = kT ln(J/J₀ + 1)/q. The efficiency is the greatest power on the diode's curve, J × V × the fill factor, over the sunlight's. All the sunlight above the gap would give 0.2 mA/cm² and 0.5%, which is Shockley and Queisser's limit. Defects, reflection and transport are left out.

| Thickness (nm) | J (mA/cm²) | Share of the light above the gap (%) | V (V) | Fill factor | Efficiency (%) |
| --- | --- | --- | --- | --- | --- |
| 50 | 0.04 | 23 | 3.231 | 0.954 | 0.1 |
| 100 | 0.05 | 34 | 3.242 | 0.954 | 0.2 |
| 200 | 0.07 | 44 | 3.249 | 0.954 | 0.2 |
| 500 | 0.08 | 53 | 3.253 | 0.954 | 0.3 |
| 1000 | 0.09 | 57 | 3.255 | 0.954 | 0.3 |
| 2000 | 0.10 | 59 | 3.256 | 0.954 | 0.3 |
| 5000 | 0.10 | 62 | 3.257 | 0.954 | 0.3 |

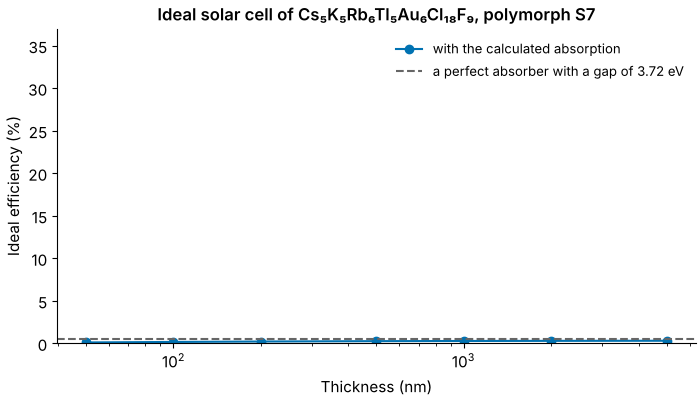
An ideal solar cell's efficiency against the film's thickness, with two passes of the light and a perfect absorber's dark current.

#### Error bars

Each value was found again from the coarser mesh's spectrum, and with the gap raised by its own error bar. Its error bar is the root of the sum of the two changes' squares. That covers the sampling of the Brillouin zone alone, and not along a₁ and a₃, where both meshes have the same count. The last column has each value with r²SCAN+rVV10's own gap, and so shows how much it hangs on the functional. Neither covers excitons, local fields or the lattice's motion.

|  | Finer mesh | Coarser mesh | Gap raised by its error bar | ± | With no shift |
| --- | --- | --- | --- | --- | --- |
| Mean electronic permittivity after the shift | 3.029 | 3.019 | 3.027 | 0.010 | 3.193 |
| Least principal permittivity | 2.942 | 2.934 | 2.940 | 0.008 | 3.092 |
| Greatest principal permittivity | 3.122 | 3.111 | 3.121 | 0.011 | 3.302 |
| Mean index at 589 nm | 1.7834 | 1.7804 | 1.7828 | 0.0030 | 1.8486 |
| Birefringence at 589 nm without local fields | 0.0640 | 0.0627 | 0.0639 | 0.0013 | 0.0816 |
| Abbe number | 23.2 | 23.2 | 23.2 | 0.1 | 15.5 |
| Energy at which absorption first reaches 1 per µm (eV) | 3.721 | 3.721 | 3.726 | 0.005 | 3.064 |
| Absorption 0.5 eV above the least direct gap (1/µm) | 2.04 | 2.27 | 2.09 | 0.24 | 1.69 |
| Absorption 1 eV above the least direct gap (1/µm) | 5.37 | 3.71 | 5.10 | 1.69 | 4.64 |
| Ideal solar efficiency of a 500 nm film (%) | 0.26 | 0.27 | 0.27 | 0.01 | 2.45 |
| Ideal solar efficiency of a 2 µm film (%) | 0.30 | 0.30 | 0.30 | 0.00 | 2.74 |
| Solar limit of a perfect absorber with the same gap (%) | 0.50 | 0.50 | 0.48 | 0.02 | 3.92 |
| Reflectance at 589 nm (%) | 7.92 | 7.88 | 7.91 | 0.04 | 8.87 |

The error bar of HSE06's gaps is the 0.0067 eV between its two meshes, and covers the mesh alone.

#### Limits

The shift rests on HSE06. Another hybrid can give another gap, which the error bars don't cover.

The exciton's radius is too small for the hydrogen model, so its binding is only a rough size.

Local fields differ between the axes, so they can change the birefringence by far more than its error bar here. A self-consistent response to a field includes them, and this spectrum doesn't.



Further known sources of error: the limited number of empty bands.

## Carrier masses

The bands are VASP's, in r²SCAN, with a Hubbard U where the polymorph has one.

### Carrier masses of Cs5K5Rb6Tl5Au6Cl18F9 (S7)

State S12 stands for the polymorph. Values are also given for S7, which has no share of its own.

### Ordering S12

#### The bands

The cell, in Å, is the one relaxed in r²SCAN+rVV10, with 54 atoms. Tensors below are in its Cartesian frame, directions in square brackets are the nearest short multiples of its vectors, within 8°, and k-points are fractions of its reciprocal vectors.

```
   11.8091     0.0144    -0.0290
    4.4837    11.6254    -0.0686
    0.4151     6.3310    11.3073
```

The density was found in r²SCAN without spin–orbit coupling, in VASP, with plane waves to 500 eV on a 3×3×3 mesh. rVV10, which serves the forces, is left out.

VASP printed these iterations, with the energy, its change and the residuals:

```
       N       E                     dE             d eps       ncg     rms          rms(c)
DAV:   1    -0.107409153363E+04   -0.10741E+04   -0.26009E+01 14985   0.370E+01    0.465E+01
DAV:   2    -0.107305133855E+04    0.10402E+01   -0.50179E+00 15300   0.139E+01    0.314E+01
DAV:   3    -0.107278748281E+04    0.26386E+00   -0.41150E+00 15465   0.114E+01    0.513E+00
DAV:   4    -0.107262950491E+04    0.15798E+00   -0.10246E+00 15105   0.760E+00    0.473E+00
DAV:   5    -0.107261853447E+04    0.10970E-01   -0.26865E-01 15600   0.187E+00    0.150E+00
DAV:   6    -0.107261803107E+04    0.50340E-03   -0.39741E-02 15525   0.154E+00    0.188E+00
DAV:   7    -0.107261050944E+04    0.75216E-02   -0.18049E-02 14430   0.492E-01    0.111E+00
DAV:   8    -0.107260180217E+04    0.87073E-02   -0.13621E-02 15990   0.877E-01    0.295E-01
DAV:   9    -0.107260145437E+04    0.34781E-03   -0.99020E-03 15945   0.333E-01    0.427E-01
DAV:  10    -0.107260140243E+04    0.51940E-04   -0.12064E-03 12945   0.144E-01    0.181E-01
DAV:  11    -0.107260134270E+04    0.59724E-04   -0.42084E-04  9360   0.918E-02    0.746E-02
DAV:  12    -0.107260131004E+04    0.32660E-04   -0.30440E-04  7830   0.987E-02    0.417E-02
DAV:  13    -0.107260131986E+04   -0.98182E-05   -0.16272E-04  6390   0.722E-02    0.331E-02
DAV:  14    -0.107260133166E+04   -0.11795E-04   -0.90973E-05  5895   0.616E-02    0.227E-02
DAV:  15    -0.107260134012E+04   -0.84686E-05   -0.82797E-05  5670   0.518E-02
   1 F= -.10726013E+04 E0= -.10726013E+04  d E =-.902632E-22
```

Transport needs the bands' slopes within a few kT of each edge, which a uniform mesh smooths over where a valley is narrow. So the levels were found on a 4×4×4 mesh. No band bends sharply enough near an edge to need a finer spacing there. The mesh has 36 distinct k-points. 23 valence and 7 conduction bands come within 1.2 eV of the edges, and BoltzTraP2 fitted each by a Fourier series that reaches 84 Å in real space. The density, the levels and the fit took 4787 s on 60 CPUs (AMD EPYC).

These are the levels in eV that VASP returned at those k-points, beginning with the nearest to either edge. V1 is the highest valence level and C1 the lowest conduction level.

| k | V3 | V2 | V1 | C1 | C2 | C3 |
| --- | --- | --- | --- | --- | --- | --- |
| (0, 0, 0) | 0.2292 | 0.2960 | 0.5862 | 3.6785 | 4.0671 | 4.3398 |
| (0, 0.25, 0) | 0.2529 | 0.2990 | 0.5836 | 3.6815 | 4.1181 | 4.3207 |
| (0, 0.5, 0) | 0.2715 | 0.3000 | 0.5799 | 3.6825 | 4.2147 | 4.3036 |
| (0.25, 0.25, 0) | 0.2515 | 0.3073 | 0.5828 | 3.6891 | 4.1178 | 4.3060 |
| (0, 0.25, 0.25) | 0.2258 | 0.2776 | 0.5788 | 3.6829 | 4.0765 | 4.3332 |
| (0, 0.5, 0.25) | 0.2465 | 0.2827 | 0.5756 | 3.6851 | 4.1394 | 4.3067 |
| (0.5, 0.5, 0) | 0.2419 | 0.3377 | 0.5801 | 3.6932 | 4.1977 | 4.2919 |
| (0.25, 0.5, 0) | 0.2506 | 0.3245 | 0.5796 | 3.6883 | 4.2023 | 4.2962 |
| (0, 0.5, 0.5) | 0.2176 | 0.2609 | 0.5722 | 3.6876 | 4.0899 | 4.3363 |
| (0, 0, 0.25) | 0.2394 | 0.2933 | 0.5617 | 3.6879 | 4.0785 | 4.3481 |
| (0.25, 0, 0) | 0.2266 | 0.2987 | 0.5767 | 3.6920 | 4.1081 | 4.3269 |
| (0.25, 0.25, 0.25) | 0.2308 | 0.2786 | 0.5693 | 3.6904 | 4.0988 | 4.3325 |
| (0.25, 0.5, 0.25) | 0.2404 | 0.2996 | 0.5751 | 3.6908 | 4.1298 | 4.3187 |
| (0.25, 0.5, −0.25) | 0.2285 | 0.2996 | 0.5686 | 3.6905 | 4.1997 | 4.3048 |
| (0, 0.25, −0.25) | 0.2590 | 0.2967 | 0.5579 | 3.6906 | 4.1488 | 4.3116 |
| (0.25, −0.25, 0) | 0.2289 | 0.3176 | 0.5742 | 3.6919 | 4.1736 | 4.3217 |
| (0.5, 0.25, 0) | 0.2318 | 0.3217 | 0.5737 | 3.6994 | 4.1768 | 4.2923 |
| (0, 0.25, 0.5) | 0.2307 | 0.2753 | 0.5544 | 3.6920 | 4.0943 | 4.3388 |
| (0.25, −0.25, −0.25) | 0.2242 | 0.2814 | 0.5724 | 3.6945 | 4.1331 | 4.3104 |
| (0.25, 0.5, 0.5) | 0.2240 | 0.2619 | 0.5654 | 3.6933 | 4.1225 | 4.3343 |
| (0.25, 0.25, −0.25) | 0.2410 | 0.3181 | 0.5589 | 3.6950 | 4.1553 | 4.3166 |
| (0.5, 0.5, 0.25) | 0.2297 | 0.3102 | 0.5685 | 3.6954 | 4.1854 | 4.3134 |
| (0.25, 0.25, 0.5) | 0.2136 | 0.2934 | 0.5458 | 3.6968 | 4.1321 | 4.3433 |
| (0.25, 0, 0.25) | 0.2197 | 0.3128 | 0.5507 | 3.6977 | 4.1207 | 4.3460 |
| (0.25, −0.25, 0.25) | 0.2364 | 0.3256 | 0.5565 | 3.6978 | 4.1551 | 4.3061 |
| (0.25, 0, −0.25) | 0.2376 | 0.3048 | 0.5625 | 3.6981 | 4.0996 | 4.3344 |
| (0.5, 0.5, 0.5) | 0.2302 | 0.2623 | 0.5583 | 3.6981 | 4.1704 | 4.3345 |
| (0, 0, 0.5) | 0.2482 | 0.2901 | 0.5354 | 3.6983 | 4.1016 | 4.3172 |
| (0.5, 0, 0) | 0.2259 | 0.2996 | 0.5668 | 3.7054 | 4.1705 | 4.2936 |
| (0.25, −0.25, 0.5) | 0.2229 | 0.2967 | 0.5561 | 3.6998 | 4.1158 | 4.3302 |
| (0.5, 0.25, 0.25) | 0.2312 | 0.2804 | 0.5627 | 3.7015 | 4.1684 | 4.3150 |
| (0.5, 0.25, −0.25) | 0.2317 | 0.3352 | 0.5582 | 3.7018 | 4.1621 | 4.3016 |
| (0.5, 0.25, 0.5) | 0.2190 | 0.3053 | 0.5480 | 3.7039 | 4.1579 | 4.3206 |
| (0.25, 0, 0.5) | 0.2268 | 0.3180 | 0.5359 | 3.7041 | 4.1182 | 4.3144 |
| (0.5, 0, 0.25) | 0.2278 | 0.3172 | 0.5518 | 3.7078 | 4.1512 | 4.2994 |
| (0.5, 0, 0.5) | 0.2239 | 0.3311 | 0.5371 | 3.7098 | 4.1362 | 4.3012 |

BoltzTraP2 returned 0.5870 eV for the valence band's top and 3.6785 eV for the conduction band's bottom. Their difference is a gap of 3.091 eV, against 3.060 eV in the run that relaxed the cell, which had rVV10 and other settings. A semilocal gap is too narrow, and a hybrid functional widens it by mixing in exact exchange. In separate runs in our DFT code, the dielectric-dependent hybrid of r²SCAN made this state's gap 2.183 eV wider than r²SCAN did, so for transport the two sides were moved that much further apart. That matters only for carriers that heat excites across it, and leaves the masses as they are.

A series can swing between its points, so 28 further k-points beside the edges were calculated and kept out of the fit:

| k | V1 calculated | V1 fitted | C1 calculated | C1 fitted |
| --- | --- | --- | --- | --- |
| (0.018, −0.007, 0.003) | 0.5861 | 0.5861 | 3.6786 | 3.6786 |
| (0.013, 0.039, 0.011) | 0.5863 | 0.5862 | 3.6785 | 3.6786 |
| (−0.048, 0.024, 0.095) | 0.5832 | 0.5831 | 3.6804 | 3.6806 |
| (−0.088, 0.102, 0.045) | 0.5846 | 0.5844 | 3.6814 | 3.6816 |
| (0.018, 0.243, 0.003) | 0.5844 | 0.5844 | 3.6812 | 3.6812 |
| (0.013, 0.289, 0.011) | 0.5838 | 0.5838 | 3.6816 | 3.6816 |
| (−0.048, 0.274, 0.095) | 0.5851 | 0.5851 | 3.6815 | 3.6816 |
| (−0.088, 0.352, 0.045) | 0.5811 | 0.5810 | 3.6833 | 3.6834 |
| (0.018, 0.243, 0.254) | 0.5779 | 0.5779 | 3.6829 | 3.6829 |
| (0.013, 0.289, 0.261) | 0.5793 | 0.5793 | 3.6831 | 3.6830 |
| (−0.048, 0.274, 0.345) | 0.5718 | 0.5717 | 3.6870 | 3.6870 |
| (−0.088, 0.352, 0.295) | 0.5774 | 0.5774 | 3.6863 | 3.6862 |
| (0.018, 0.493, 0.003) | 0.5799 | 0.5799 | 3.6825 | 3.6825 |
| (0.013, −0.461, 0.011) | 0.5798 | 0.5798 | 3.6826 | 3.6826 |
| (−0.048, −0.476, 0.095) | 0.5778 | 0.5778 | 3.6834 | 3.6835 |
| (−0.088, −0.398, 0.045) | 0.5795 | 0.5794 | 3.6837 | 3.6837 |
| (0.018, 0.493, 0.254) | 0.5763 | 0.5763 | 3.6850 | 3.6851 |
| (0.013, −0.461, 0.261) | 0.5728 | 0.5728 | 3.6861 | 3.6861 |
| (−0.048, −0.476, 0.345) | 0.5710 | 0.5711 | 3.6871 | 3.6871 |
| (−0.088, −0.398, 0.295) | 0.5644 | 0.5645 | 3.6885 | 3.6884 |
| (0.268, 0.243, 0.003) | 0.5823 | 0.5822 | 3.6902 | 3.6901 |
| (0.263, 0.289, 0.011) | 0.5831 | 0.5830 | 3.6893 | 3.6893 |
| (0.202, 0.274, 0.095) | 0.5846 | 0.5846 | 3.6855 | 3.6856 |
| (0.162, 0.352, 0.045) | 0.5850 | 0.5849 | 3.6844 | 3.6844 |
| (−0.482, 0.493, 0.003) | 0.5800 | 0.5800 | 3.6932 | 3.6932 |
| (−0.487, −0.461, 0.011) | 0.5799 | 0.5799 | 3.6934 | 3.6934 |
| (0.452, −0.476, 0.095) | 0.5781 | 0.5780 | 3.6936 | 3.6936 |
| (0.412, −0.398, 0.045) | 0.5769 | 0.5768 | 3.6943 | 3.6944 |

Over all the bands, weighted by how near each level is to its edge, the root mean square miss is 0.3 meV. The series overshoots the calculated edges by 1 meV at most.

#### Valleys and band edges

A valley is a minimum of a band's distance from the gap. Minima with a barrier of under 15 meV between them count as one valley, which is placed at a point of symmetry if it holds one, and its depth is that of its lowest point. These lie within 0.3 eV of their edge. Copies are those that symmetry makes, less any that are joined in that way, and more copies or bands hold more carriers at the same energy.

| Carriers | k | Depth (eV) | Copies | Bands |
| --- | --- | --- | --- | --- |
| holes | (0, 0, 0) | 0.000 | 1 | 1 |
| holes | (0.5, 0.5, 0) | 0.249 | 1 | 1 |
| electrons | (0, 0, 0) | 0.000 | 1 | 1 |

The highest valence band is 0.05 eV wide among the calculated points, and the lowest conduction band 0.03 eV.

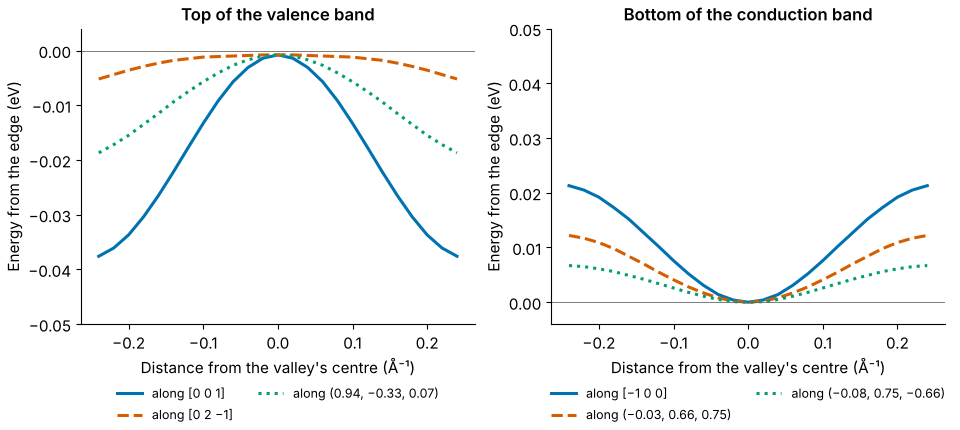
The interpolated bands of state S12 of Cs5K5Rb6Tl5Au6Cl18F9 (S7) near each edge, in r²SCAN, along the three principal axes of that side's conductivity. Thick lines are the band at the edge, and thin ones any of the next three that come into view. The two panels have their own scales.

The band at the holes' edge, in eV from that edge, through k = (0, 0, 0):

| Distance (Å⁻¹) | Along [0 0 1] | Along [0 2 −1] | Along (0.94, −0.33, 0.07) |
| --- | --- | --- | --- |
| −0.24 | −0.0376 | −0.0052 | −0.0187 |
| −0.22 | −0.0361 | −0.0044 | −0.0172 |
| −0.20 | −0.0337 | −0.0036 | −0.0155 |
| −0.18 | −0.0304 | −0.0029 | −0.0135 |
| −0.16 | −0.0265 | −0.0023 | −0.0115 |
| −0.14 | −0.0222 | −0.0018 | −0.0094 |
| −0.12 | −0.0177 | −0.0015 | −0.0075 |
| −0.10 | −0.0133 | −0.0012 | −0.0057 |
| −0.08 | −0.0092 | −0.0011 | −0.0041 |
| −0.06 | −0.0057 | −0.0010 | −0.0027 |
| −0.04 | −0.0031 | −0.0009 | −0.0017 |
| −0.02 | −0.0014 | −0.0008 | −0.0010 |
| 0.00 | −0.0008 | −0.0008 | −0.0008 |
| 0.02 | −0.0014 | −0.0008 | −0.0010 |
| 0.04 | −0.0031 | −0.0009 | −0.0017 |
| 0.06 | −0.0057 | −0.0010 | −0.0027 |
| 0.08 | −0.0092 | −0.0011 | −0.0041 |
| 0.10 | −0.0133 | −0.0012 | −0.0057 |
| 0.12 | −0.0177 | −0.0015 | −0.0075 |
| 0.14 | −0.0222 | −0.0018 | −0.0094 |
| 0.16 | −0.0265 | −0.0023 | −0.0115 |
| 0.18 | −0.0304 | −0.0029 | −0.0135 |
| 0.20 | −0.0337 | −0.0036 | −0.0155 |
| 0.22 | −0.0361 | −0.0044 | −0.0172 |
| 0.24 | −0.0376 | −0.0052 | −0.0187 |

Its rise is its mean move away from the gap at ±0.04 Å⁻¹, and a parabola has m/mₑ = 3.81 eV Å² × k² over that rise. These masses are the fitted series' at this one point, and the next section's average over all the warm carriers.

| Along | Rise (meV) | Mass (mₑ) |
| --- | --- | --- |
| [0 0 1] | 2.30 | 2.7 |
| [0 2 −1] | 0.10 | flat |
| (0.94, −0.33, 0.07) | 0.90 | 6.8 |

The band at the electrons' edge, in eV from that edge, through k = (0, 0, 0):

| Distance (Å⁻¹) | Along [−1 0 0] | Along (−0.03, 0.66, 0.75) | Along (−0.08, 0.75, −0.66) |
| --- | --- | --- | --- |
| −0.24 | 0.0213 | 0.0122 | 0.0067 |
| −0.22 | 0.0205 | 0.0117 | 0.0065 |
| −0.20 | 0.0192 | 0.0109 | 0.0061 |
| −0.18 | 0.0173 | 0.0098 | 0.0056 |
| −0.16 | 0.0152 | 0.0084 | 0.0049 |
| −0.14 | 0.0127 | 0.0070 | 0.0042 |
| −0.12 | 0.0102 | 0.0055 | 0.0034 |
| −0.10 | 0.0076 | 0.0041 | 0.0026 |
| −0.08 | 0.0052 | 0.0028 | 0.0018 |
| −0.06 | 0.0031 | 0.0017 | 0.0011 |
| −0.04 | 0.0014 | 0.0008 | 0.0005 |
| −0.02 | 0.0004 | 0.0002 | 0.0001 |
| 0.00 | 0.0000 | 0.0000 | 0.0000 |
| 0.02 | 0.0004 | 0.0002 | 0.0001 |
| 0.04 | 0.0014 | 0.0008 | 0.0005 |
| 0.06 | 0.0031 | 0.0017 | 0.0011 |
| 0.08 | 0.0052 | 0.0028 | 0.0018 |
| 0.10 | 0.0076 | 0.0041 | 0.0026 |
| 0.12 | 0.0102 | 0.0055 | 0.0034 |
| 0.14 | 0.0127 | 0.0070 | 0.0042 |
| 0.16 | 0.0152 | 0.0084 | 0.0049 |
| 0.18 | 0.0173 | 0.0098 | 0.0056 |
| 0.20 | 0.0192 | 0.0109 | 0.0061 |
| 0.22 | 0.0205 | 0.0117 | 0.0065 |
| 0.24 | 0.0213 | 0.0122 | 0.0067 |

Its rises and masses are found in the same way.

| Along | Rise (meV) | Mass (mₑ) |
| --- | --- | --- |
| [−1 0 0] | 1.40 | 4.4 |
| (−0.03, 0.66, 0.75) | 0.80 | 7.6 |
| (−0.08, 0.75, −0.66) | 0.50 | 12 |

#### Effective masses

The mass that counts for conduction averages over every valley and band that the carriers occupy. With one time τ between collisions, σ = ne²τ/m, so the calculated σ/τ and n give the tensor 1/m without any knowledge of τ.

For holes at 300 K, BoltzTraP2 returned these densities and conductivities, with σ/τ in 10¹⁶ S/(m s):

| Fermi level into the band (eV) | Holes per cm³ | xx | xy | xz | yy | yz | zz |
| --- | --- | --- | --- | --- | --- | --- | --- |
| −0.280 | 1.19×10¹⁶ | 0.0005 | 0.0002 | 0.0001 | 0.0012 | 0.0008 | 0.0024 |
| −0.260 | 2.58×10¹⁶ | 0.0010 | 0.0005 | 0.0003 | 0.0027 | 0.0017 | 0.0052 |
| −0.240 | 5.59×10¹⁶ | 0.0022 | 0.0011 | 0.0006 | 0.0058 | 0.0037 | 0.0114 |
| −0.220 | 1.21×10¹⁷ | 0.0047 | 0.0024 | 0.0012 | 0.0127 | 0.0080 | 0.0246 |
| −0.200 | 2.63×10¹⁷ | 0.0102 | 0.0053 | 0.0026 | 0.0274 | 0.0174 | 0.0534 |
| −0.180 | 5.69×10¹⁷ | 0.0220 | 0.0115 | 0.0057 | 0.0595 | 0.0376 | 0.1156 |
| −0.160 | 1.23×10¹⁸ | 0.0477 | 0.0249 | 0.0123 | 0.1288 | 0.0815 | 0.2504 |
| −0.140 | 2.67×10¹⁸ | 0.1031 | 0.0538 | 0.0266 | 0.2785 | 0.1762 | 0.5415 |
| −0.120 | 5.77×10¹⁸ | 0.2223 | 0.1162 | 0.0573 | 0.6009 | 0.3799 | 1.1680 |
| −0.100 | 1.24×10¹⁹ | 0.4764 | 0.2498 | 0.1222 | 1.2895 | 0.8144 | 2.5045 |
| −0.080 | 2.66×10¹⁹ | 1.0072 | 0.5316 | 0.2562 | 2.7356 | 1.7236 | 5.3049 |
| −0.060 | 5.60×10¹⁹ | 2.0712 | 1.1082 | 0.5172 | 5.6652 | 3.5514 | 10.9510 |

Between those rows, the 1.0×10¹⁷ holes per cm³ of a net doping of 10¹⁷ have this σ/τ, in the same unit:

```
    0.003870     0.002018     0.001000
    0.002018     0.010446     0.006611
    0.001000     0.006611     0.020315
```

Dividing by ne²/mₑ = 0.2818, also in that unit, gives 1/m in 1/mₑ:

```
    0.01373     0.00716     0.00355
    0.00716     0.03707     0.02346
    0.00355     0.02346     0.07209
```

Its principal masses are 12 along [0 0 1], over 30 along [0 2 −1] and over 30 along (0.94, −0.33, 0.07). The conductivity mass of grains side by side is their harmonic mean, 24.4 mₑ. The Fermi level lies 0.225 eV from the edge, inside the gap, where one parabolic band of free electrons would hold 4.17×10¹⁵ per cm³. The density-of-states mass is therefore (1.00×10¹⁷/4.17×10¹⁵)^(2/3) = 8.32 mₑ.

With four different tenths of the k-points left out of the fit, though never the two at the edges, the conductivity mass is 24.62, 24.70, 24.49 and 24.66. Its largest change, 0.28 mₑ, is taken as the error from the sampling.

For electrons at 300 K, BoltzTraP2 returned these densities and conductivities, with σ/τ in 10¹⁶ S/(m s):

| Fermi level into the band (eV) | Electrons per cm³ | xx | xy | xz | yy | yz | zz |
| --- | --- | --- | --- | --- | --- | --- | --- |
| −0.280 | 1.43×10¹⁶ | 0.0009 | 0.0001 | 0.0000 | 0.0003 | 0.0001 | 0.0003 |
| −0.260 | 3.10×10¹⁶ | 0.0020 | 0.0001 | −0.0001 | 0.0006 | 0.0002 | 0.0007 |
| −0.240 | 6.73×10¹⁶ | 0.0042 | 0.0002 | −0.0001 | 0.0014 | 0.0005 | 0.0015 |
| −0.220 | 1.46×10¹⁷ | 0.0092 | 0.0005 | −0.0002 | 0.0030 | 0.0011 | 0.0033 |
| −0.200 | 3.16×10¹⁷ | 0.0200 | 0.0012 | −0.0005 | 0.0066 | 0.0023 | 0.0071 |
| −0.180 | 6.85×10¹⁷ | 0.0432 | 0.0025 | −0.0012 | 0.0143 | 0.0050 | 0.0155 |
| −0.160 | 1.48×10¹⁸ | 0.0936 | 0.0054 | −0.0025 | 0.0310 | 0.0107 | 0.0335 |
| −0.140 | 3.21×10¹⁸ | 0.2023 | 0.0117 | −0.0055 | 0.0670 | 0.0232 | 0.0724 |
| −0.120 | 6.94×10¹⁸ | 0.4358 | 0.0253 | −0.0118 | 0.1444 | 0.0500 | 0.1560 |
| −0.100 | 1.49×10¹⁹ | 0.9323 | 0.0542 | −0.0252 | 0.3093 | 0.1069 | 0.3333 |
| −0.080 | 3.19×10¹⁹ | 1.9641 | 0.1146 | −0.0529 | 0.6535 | 0.2248 | 0.7010 |
| −0.060 | 6.71×10¹⁹ | 4.0087 | 0.2357 | −0.1076 | 1.3418 | 0.4569 | 1.4252 |

Between those rows, the 1.0×10¹⁷ electrons per cm³ of a net doping of 10¹⁷ have this σ/τ, in the same unit:

```
    0.006318     0.000366    -0.000171
    0.000366     0.002091     0.000726
   -0.000171     0.000726     0.002263
```

Dividing by ne²/mₑ = 0.2818, also in that unit, gives 1/m in 1/mₑ:

```
    0.02242     0.00130    -0.00061
    0.00130     0.00742     0.00258
   -0.00061     0.00258     0.00803
```

Its principal masses are over 30 along [1 0 0], over 30 along (−0.03, 0.66, 0.75) and over 30 along (−0.08, 0.75, −0.66). The conductivity mass of grains side by side is their harmonic mean, 79.2 mₑ, which says only that the band is flat and its carriers are localised. The Fermi level lies 0.230 eV from the edge, inside the gap, where one parabolic band of free electrons would hold 3.47×10¹⁵ per cm³. The density-of-states mass is therefore (1.00×10¹⁷/3.47×10¹⁵)^(2/3) = 9.40 mₑ.

With four different tenths of the k-points left out of the fit, though never the two at the edges, the conductivity mass is 81.41, 79.82, 79.58 and 80.05. Its largest change, 2.2 mₑ, is taken as the error from the sampling. BoltzTraP2's four fits and sums, for both carriers, took 10 s on 4 CPUs (AMD EPYC).

Hotter carriers reach further from the edge, where a band is no longer a parabola and other valleys begin:

| Carriers | T (K) | Lightest | Middle | Heaviest | Conductivity mass | Density-of-states mass |
| --- | --- | --- | --- | --- | --- | --- |
| holes | 300 | 11.8 | over 30 | over 30 | 24.4 | 8.32 |
| holes | 600 | 22.3 | over 30 | over 30 | over 30 | 5.29 |
| holes | 900 | over 30 | over 30 | over 30 | over 30 | 3.96 |
| electrons | 300 | over 30 | over 30 | over 30 | over 30 | 9.40 |
| electrons | 600 | over 30 | over 30 | over 30 | over 30 | 5.66 |
| electrons | 900 | over 30 | over 30 | over 30 | over 30 | 4.04 |

#### The undoped crystal

A band holds carriers as N = 2(m kT/2πħ²)^(3/2) levels at its edge would, with m the density-of-states mass above. Heat then excites nᵢ = √(N_c N_v) exp(−E_g/2kT) of each kind. The gap is 3.091 + 2.183 = 5.274 eV, with the correction from the dielectric-dependent hybrid of r²SCAN, and is kept at its value for atoms at rest. Hybrids differ in how much exact exchange they mix in, and so in the gap. In the calculation of this polymorph's optics, HSE06 widens it by 3.719 − 3.060 = 0.659 eV. That would multiply nᵢ at 300 K by exp((2.183 − 0.659) eV/2kT), which is about 6.3×10¹², and shows how uncertain nᵢ is.

| T (K) | N_c (per cm³) | N_v (per cm³) | E_g/2kT | nᵢ (per cm³) | Fermi level above the valence top (eV) |
| --- | --- | --- | --- | --- | --- |
| 300 | 7.24×10²⁰ | 6.02×10²⁰ | 102.01 | 3.28×10⁻²⁴ | 2.635 |
| 600 | 9.56×10²⁰ | 8.63×10²⁰ | 51.01 | 0.0640 | 2.635 |
| 900 | 1.06×10²¹ | 1.03×10²¹ | 34.00 | 1.78×10⁶ | 2.636 |

### Ordering S7

#### The bands

The cell, in Å, is the one relaxed in r²SCAN+rVV10, with 54 atoms. Tensors below are in its Cartesian frame, directions in square brackets are the nearest short multiples of its vectors, within 8°, and k-points are fractions of its reciprocal vectors.

```
   11.8544    -0.0054    -0.0122
    4.4625    11.6868    -0.0572
    0.3344     6.3105    11.2038
```

The density was found in r²SCAN without spin–orbit coupling, in VASP, with plane waves to 500 eV on a 3×3×3 mesh. rVV10, which serves the forces, is left out.

VASP printed these iterations, with the energy, its change and the residuals:

```
       N       E                     dE             d eps       ncg     rms          rms(c)
DAV:   1    -0.107490311323E+04   -0.10749E+04   -0.32759E+01 15105   0.406E+01    0.438E+01
DAV:   2    -0.107326187545E+04    0.16412E+01   -0.67451E+00 15240   0.170E+01    0.296E+01
DAV:   3    -0.107287531932E+04    0.38656E+00   -0.58360E+00 15540   0.146E+01    0.575E+00
DAV:   4    -0.107266929515E+04    0.20602E+00   -0.14177E+00 14940   0.910E+00    0.563E+00
DAV:   5    -0.107264823076E+04    0.21064E-01   -0.40054E-01 15390   0.229E+00    0.193E+00
DAV:   6    -0.107264744528E+04    0.78549E-03   -0.63983E-02 15330   0.195E+00    0.124E+00
DAV:   7    -0.107263848795E+04    0.89573E-02   -0.26935E-02 14355   0.504E-01    0.876E-01
DAV:   8    -0.107262871370E+04    0.97743E-02   -0.14510E-02 15315   0.814E-01    0.395E-01
DAV:   9    -0.107262699446E+04    0.17192E-02   -0.14732E-02 15945   0.576E-01    0.622E-01
DAV:  10    -0.107262726577E+04   -0.27131E-03   -0.37522E-03 14295   0.198E-01    0.424E-01
DAV:  11    -0.107262720420E+04    0.61566E-04   -0.44077E-04  9210   0.962E-02    0.343E-01
DAV:  12    -0.107262719322E+04    0.10983E-04   -0.10416E-03 12585   0.111E-01    0.142E-01
DAV:  13    -0.107262717479E+04    0.18432E-04   -0.12428E-04  6645   0.666E-02    0.996E-02
DAV:  14    -0.107262718167E+04   -0.68879E-05   -0.75005E-05  5700   0.545E-02
   1 F= -.10726272E+04 E0= -.10726272E+04  d E =-.585764E-20
```

Transport needs the bands' slopes within a few kT of each edge, which a uniform mesh smooths over where a valley is narrow. So the levels were found on a 4×4×4 mesh. No band bends sharply enough near an edge to need a finer spacing there. The mesh has 36 distinct k-points. 21 valence and 7 conduction bands come within 1.2 eV of the edges, and BoltzTraP2 fitted each by a Fourier series that reaches 83 Å in real space. The density, the levels and the fit took 5827 s on 60 CPUs (AMD EPYC).

These are the levels in eV that VASP returned at those k-points, beginning with the nearest to either edge. V1 is the highest valence level and C1 the lowest conduction level.

| k | V3 | V2 | V1 | C1 | C2 | C3 |
| --- | --- | --- | --- | --- | --- | --- |
| (0.5, 0.5, 0) | 0.1343 | 0.2350 | 0.6006 | 3.7583 | 4.1085 | 4.2859 |
| (0, 0, 0) | 0.1609 | 0.1934 | 0.5898 | 3.7367 | 4.0843 | 4.2828 |
| (0.25, 0.25, 0) | 0.1577 | 0.2218 | 0.5962 | 3.7509 | 4.0891 | 4.2938 |
| (0.25, 0.5, 0) | 0.1349 | 0.2366 | 0.5957 | 3.7536 | 4.1517 | 4.2862 |
| (0, 0.25, 0.25) | 0.1583 | 0.1928 | 0.5671 | 3.7437 | 4.0745 | 4.3231 |
| (0, 0.25, 0) | 0.1405 | 0.2225 | 0.5905 | 3.7442 | 4.1403 | 4.2944 |
| (0.5, 0.25, 0) | 0.1549 | 0.2245 | 0.5930 | 3.7608 | 4.1090 | 4.2781 |
| (0, 0, 0.25) | 0.1419 | 0.2117 | 0.5631 | 3.7456 | 4.0885 | 4.3250 |
| (0, 0.5, 0) | 0.1337 | 0.2384 | 0.5910 | 3.7497 | 4.2191 | 4.3313 |
| (0.25, 0, −0.25) | 0.1499 | 0.2255 | 0.5675 | 3.7492 | 4.0907 | 4.2628 |
| (0, 0.5, 0.25) | 0.1412 | 0.2206 | 0.5675 | 3.7498 | 4.1277 | 4.3332 |
| (0.25, 0, 0) | 0.1684 | 0.1991 | 0.5874 | 3.7513 | 4.1042 | 4.2587 |
| (0.25, −0.25, 0) | 0.1352 | 0.2246 | 0.5871 | 3.7545 | 4.1831 | 4.2311 |
| (0, 0.5, 0.5) | 0.1509 | 0.1965 | 0.5431 | 3.7504 | 4.0650 | 4.3657 |
| (0.25, −0.25, 0.5) | 0.1330 | 0.2318 | 0.5432 | 3.7519 | 4.0803 | 4.3036 |
| (0.5, 0, 0) | 0.1708 | 0.2094 | 0.5852 | 3.7635 | 4.1209 | 4.2559 |
| (0, 0.25, 0.5) | 0.1439 | 0.2086 | 0.5390 | 3.7522 | 4.0825 | 4.3559 |
| (0, 0.25, −0.25) | 0.1324 | 0.2312 | 0.5634 | 3.7527 | 4.1499 | 4.3390 |
| (0.25, −0.25, −0.25) | 0.1589 | 0.2032 | 0.5635 | 3.7528 | 4.0980 | 4.3053 |
| (0.25, 0.5, 0.25) | 0.1427 | 0.2279 | 0.5729 | 3.7533 | 4.0838 | 4.3372 |
| (0.25, −0.25, 0.25) | 0.1160 | 0.2441 | 0.5671 | 3.7540 | 4.1417 | 4.2573 |
| (0, 0, 0.5) | 0.1374 | 0.2218 | 0.5345 | 3.7557 | 4.1013 | 4.3619 |
| (0.25, 0.25, −0.25) | 0.1415 | 0.2279 | 0.5696 | 3.7561 | 4.1474 | 4.2126 |
| (0.25, 0, 0.5) | 0.1249 | 0.2376 | 0.5399 | 3.7565 | 4.1241 | 4.2250 |
| (0.5, 0, 0.5) | 0.1048 | 0.2517 | 0.5452 | 3.7567 | 4.1432 | 4.1759 |
| (0.25, 0.25, 0.25) | 0.1758 | 0.1853 | 0.5664 | 3.7570 | 4.0711 | 4.2867 |
| (0.5, 0.25, −0.25) | 0.1199 | 0.2425 | 0.5734 | 3.7574 | 4.1224 | 4.2221 |
| (0.25, 0.5, 0.5) | 0.1624 | 0.1937 | 0.5412 | 3.7583 | 4.0684 | 4.3287 |
| (0.25, 0.5, −0.25) | 0.1513 | 0.2083 | 0.5657 | 3.7583 | 4.1440 | 4.2644 |
| (0.25, 0, 0.25) | 0.1166 | 0.2257 | 0.5605 | 3.7588 | 4.1303 | 4.2321 |
| (0.5, 0, 0.25) | 0.1313 | 0.2390 | 0.5650 | 3.7603 | 4.1247 | 4.2190 |
| (0.5, 0.25, 0.5) | 0.1213 | 0.2322 | 0.5422 | 3.7622 | 4.0925 | 4.2510 |
| (0.5, 0.5, 0.25) | 0.1500 | 0.2177 | 0.5713 | 3.7625 | 4.0880 | 4.2959 |
| (0.25, 0.25, 0.5) | 0.1377 | 0.2082 | 0.5378 | 3.7632 | 4.1112 | 4.2370 |
| (0.5, 0.25, 0.25) | 0.1693 | 0.2024 | 0.5632 | 3.7655 | 4.0860 | 4.2999 |
| (0.5, 0.5, 0.5) | 0.1748 | 0.1897 | 0.5395 | 3.7673 | 4.0632 | 4.3128 |

BoltzTraP2 returned 0.6006 eV for the valence band's top and 3.7367 eV for the conduction band's bottom. Their difference is a gap of 3.136 eV, against 3.110 eV in the run that relaxed the cell, which had rVV10 and other settings. A semilocal gap is too narrow, and a hybrid functional widens it by mixing in exact exchange. In separate runs in our DFT code, the dielectric-dependent hybrid of r²SCAN made this state's gap 2.226 eV wider than r²SCAN did, so for transport the two sides were moved that much further apart. That matters only for carriers that heat excites across it, and leaves the masses as they are.

A series can swing between its points, so 36 further k-points beside the edges were calculated and kept out of the fit:

| k | V1 calculated | V1 fitted | C1 calculated | C1 fitted |
| --- | --- | --- | --- | --- |
| (0.018, −0.007, 0.003) | 0.5898 | 0.5897 | 3.7368 | 3.7369 |
| (0.013, 0.039, 0.011) | 0.5899 | 0.5898 | 3.7369 | 3.7369 |
| (−0.048, 0.024, 0.095) | 0.5857 | 0.5857 | 3.7379 | 3.7381 |
| (−0.088, 0.102, 0.045) | 0.5878 | 0.5878 | 3.7406 | 3.7407 |
| (0.018, −0.007, 0.254) | 0.5621 | 0.5620 | 3.7467 | 3.7466 |
| (0.013, 0.039, 0.261) | 0.5615 | 0.5615 | 3.7455 | 3.7455 |
| (−0.048, 0.024, 0.345) | 0.5487 | 0.5488 | 3.7492 | 3.7493 |
| (−0.088, 0.102, 0.295) | 0.5582 | 0.5583 | 3.7444 | 3.7446 |
| (0.018, 0.243, 0.003) | 0.5910 | 0.5910 | 3.7435 | 3.7436 |
| (0.013, 0.289, 0.011) | 0.5911 | 0.5910 | 3.7452 | 3.7452 |
| (−0.048, 0.274, 0.095) | 0.5860 | 0.5859 | 3.7445 | 3.7444 |
| (−0.088, 0.352, 0.045) | 0.5884 | 0.5884 | 3.7490 | 3.7488 |
| (0.018, 0.243, 0.254) | 0.5665 | 0.5665 | 3.7438 | 3.7439 |
| (0.013, 0.289, 0.261) | 0.5660 | 0.5660 | 3.7448 | 3.7448 |
| (−0.048, 0.274, 0.345) | 0.5527 | 0.5528 | 3.7464 | 3.7463 |
| (−0.088, 0.352, 0.295) | 0.5595 | 0.5595 | 3.7482 | 3.7479 |
| (0.018, 0.493, 0.003) | 0.5910 | 0.5910 | 3.7497 | 3.7497 |
| (0.013, −0.461, 0.011) | 0.5908 | 0.5908 | 3.7497 | 3.7497 |
| (−0.048, −0.476, 0.095) | 0.5866 | 0.5866 | 3.7505 | 3.7505 |
| (−0.088, −0.398, 0.045) | 0.5913 | 0.5912 | 3.7497 | 3.7497 |
| (0.268, 0.243, 0.003) | 0.5960 | 0.5960 | 3.7520 | 3.7518 |
| (0.263, 0.289, 0.011) | 0.5971 | 0.5971 | 3.7521 | 3.7520 |
| (0.202, 0.274, 0.095) | 0.5913 | 0.5912 | 3.7488 | 3.7491 |
| (0.162, 0.352, 0.045) | 0.5949 | 0.5947 | 3.7483 | 3.7484 |
| (0.268, 0.493, 0.003) | 0.5965 | 0.5965 | 3.7540 | 3.7540 |
| (0.263, −0.461, 0.011) | 0.5950 | 0.5951 | 3.7541 | 3.7541 |
| (0.202, −0.476, 0.095) | 0.5912 | 0.5911 | 3.7516 | 3.7515 |
| (0.162, −0.398, 0.045) | 0.5901 | 0.5901 | 3.7518 | 3.7517 |
| (−0.482, 0.243, 0.003) | 0.5920 | 0.5920 | 3.7610 | 3.7611 |
| (−0.487, 0.289, 0.011) | 0.5941 | 0.5942 | 3.7604 | 3.7605 |
| (0.452, 0.274, 0.095) | 0.5886 | 0.5884 | 3.7624 | 3.7620 |
| (0.412, 0.352, 0.045) | 0.5972 | 0.5971 | 3.7589 | 3.7585 |
| (−0.482, 0.493, 0.003) | 0.6005 | 0.6005 | 3.7583 | 3.7583 |
| (−0.487, −0.461, 0.011) | 0.6004 | 0.6004 | 3.7583 | 3.7583 |
| (0.452, −0.476, 0.095) | 0.5962 | 0.5961 | 3.7581 | 3.7581 |
| (0.412, −0.398, 0.045) | 0.5970 | 0.5971 | 3.7574 | 3.7577 |

Over all the bands, weighted by how near each level is to its edge, the root mean square miss is 0.5 meV. The series doesn't overshoot the calculated edges.

#### Valleys and band edges

A valley is a minimum of a band's distance from the gap. Minima with a barrier of under 15 meV between them count as one valley, which is placed at a point of symmetry if it holds one, and its depth is that of its lowest point. These lie within 0.3 eV of their edge. Copies are those that symmetry makes, less any that are joined in that way, and more copies or bands hold more carriers at the same energy.

| Carriers | k | Depth (eV) | Copies | Bands |
| --- | --- | --- | --- | --- |
| holes | (0.5, 0.5, 0) | 0.000 | 1 | 1 |
| electrons | (0, 0, 0) | 0.000 | 1 | 1 |

The highest valence band is 0.07 eV wide among the calculated points, and the lowest conduction band 0.03 eV.

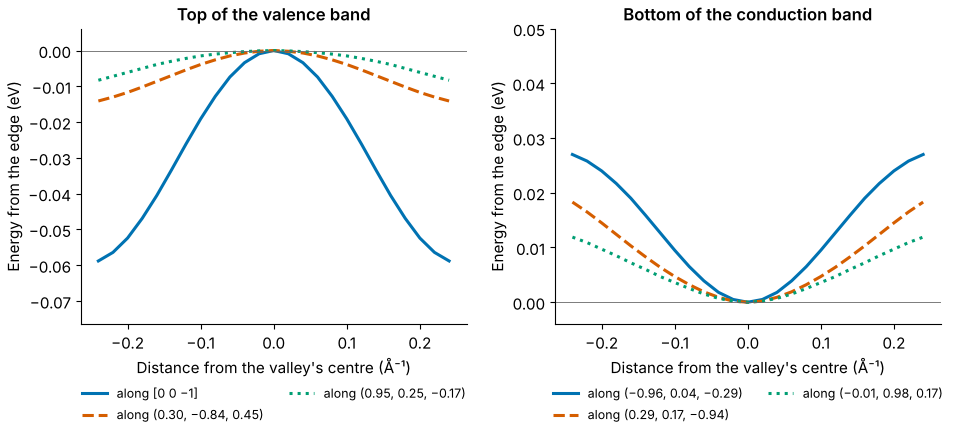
The interpolated bands of state S7 of Cs5K5Rb6Tl5Au6Cl18F9 near each edge, in r²SCAN, along the three principal axes of that side's conductivity. Thick lines are the band at the edge, and thin ones any of the next three that come into view. The two panels have their own scales.

The band at the holes' edge, in eV from that edge, through k = (0.5, 0.5, 0):

| Distance (Å⁻¹) | Along [0 0 −1] | Along (0.30, −0.84, 0.45) | Along (0.95, 0.25, −0.17) |
| --- | --- | --- | --- |
| −0.24 | −0.0588 | −0.0141 | −0.0083 |
| −0.22 | −0.0564 | −0.0130 | −0.0072 |
| −0.20 | −0.0524 | −0.0117 | −0.0061 |
| −0.18 | −0.0469 | −0.0102 | −0.0050 |
| −0.16 | −0.0405 | −0.0086 | −0.0039 |
| −0.14 | −0.0334 | −0.0070 | −0.0030 |
| −0.12 | −0.0261 | −0.0054 | −0.0022 |
| −0.10 | −0.0191 | −0.0039 | −0.0015 |
| −0.08 | −0.0128 | −0.0026 | −0.0010 |
| −0.06 | −0.0074 | −0.0015 | −0.0006 |
| −0.04 | −0.0034 | −0.0007 | −0.0003 |
| −0.02 | −0.0009 | −0.0002 | −0.0001 |
| 0.00 | 0.0000 | 0.0000 | 0.0000 |
| 0.02 | −0.0009 | −0.0002 | −0.0001 |
| 0.04 | −0.0034 | −0.0007 | −0.0003 |
| 0.06 | −0.0074 | −0.0015 | −0.0006 |
| 0.08 | −0.0128 | −0.0026 | −0.0010 |
| 0.10 | −0.0191 | −0.0039 | −0.0015 |
| 0.12 | −0.0261 | −0.0054 | −0.0022 |
| 0.14 | −0.0334 | −0.0070 | −0.0030 |
| 0.16 | −0.0405 | −0.0086 | −0.0039 |
| 0.18 | −0.0469 | −0.0102 | −0.0050 |
| 0.20 | −0.0524 | −0.0117 | −0.0061 |
| 0.22 | −0.0564 | −0.0130 | −0.0072 |
| 0.24 | −0.0588 | −0.0141 | −0.0083 |

Its rise is its mean move away from the gap at ±0.04 Å⁻¹, and a parabola has m/mₑ = 3.81 eV Å² × k² over that rise. These masses are the fitted series' at this one point, and the next section's average over all the warm carriers. A rise that is smaller than the fit's miss of 0.5 meV gives only a rough one.

| Along | Rise (meV) | Mass (mₑ) |
| --- | --- | --- |
| [0 0 −1] | 3.40 | 1.8 |
| (0.30, −0.84, 0.45) | 0.70 | 8.7 |
| (0.95, 0.25, −0.17) | 0.30 | 20 |

The band at the electrons' edge, in eV from that edge, through k = (0, 0, 0):

| Distance (Å⁻¹) | Along (−0.96, 0.04, −0.29) | Along (0.29, 0.17, −0.94) | Along (−0.01, 0.98, 0.17) |
| --- | --- | --- | --- |
| −0.24 | 0.0270 | 0.0183 | 0.0119 |
| −0.22 | 0.0258 | 0.0165 | 0.0109 |
| −0.20 | 0.0240 | 0.0145 | 0.0097 |
| −0.18 | 0.0217 | 0.0124 | 0.0085 |
| −0.16 | 0.0190 | 0.0103 | 0.0072 |
| −0.14 | 0.0159 | 0.0083 | 0.0060 |
| −0.12 | 0.0127 | 0.0064 | 0.0047 |
| −0.10 | 0.0095 | 0.0047 | 0.0036 |
| −0.08 | 0.0065 | 0.0032 | 0.0025 |
| −0.06 | 0.0039 | 0.0019 | 0.0015 |
| −0.04 | 0.0018 | 0.0009 | 0.0007 |
| −0.02 | 0.0005 | 0.0002 | 0.0002 |
| 0.00 | 0.0000 | 0.0000 | 0.0000 |
| 0.02 | 0.0005 | 0.0002 | 0.0002 |
| 0.04 | 0.0018 | 0.0009 | 0.0007 |
| 0.06 | 0.0039 | 0.0019 | 0.0015 |
| 0.08 | 0.0065 | 0.0032 | 0.0025 |
| 0.10 | 0.0095 | 0.0047 | 0.0036 |
| 0.12 | 0.0127 | 0.0064 | 0.0047 |
| 0.14 | 0.0159 | 0.0083 | 0.0060 |
| 0.16 | 0.0190 | 0.0103 | 0.0072 |
| 0.18 | 0.0217 | 0.0124 | 0.0085 |
| 0.20 | 0.0240 | 0.0145 | 0.0097 |
| 0.22 | 0.0258 | 0.0165 | 0.0109 |
| 0.24 | 0.0270 | 0.0183 | 0.0119 |

Its rises and masses are found in the same way.

| Along | Rise (meV) | Mass (mₑ) |
| --- | --- | --- |
| (−0.96, 0.04, −0.29) | 1.80 | 3.4 |
| (0.29, 0.17, −0.94) | 0.90 | 6.8 |
| (−0.01, 0.98, 0.17) | 0.70 | 8.7 |

#### Effective masses

The mass that counts for conduction averages over every valley and band that the carriers occupy. With one time τ between collisions, σ = ne²τ/m, so the calculated σ/τ and n give the tensor 1/m without any knowledge of τ.

For holes at 300 K, BoltzTraP2 returned these densities and conductivities, with σ/τ in 10¹⁶ S/(m s):

| Fermi level into the band (eV) | Holes per cm³ | xx | xy | xz | yy | yz | zz |
| --- | --- | --- | --- | --- | --- | --- | --- |
| −0.270 | 1.27×10¹⁶ | 0.0001 | 0.0001 | 0.0003 | 0.0022 | 0.0036 | 0.0067 |
| −0.250 | 2.75×10¹⁶ | 0.0003 | 0.0002 | 0.0006 | 0.0049 | 0.0077 | 0.0146 |
| −0.230 | 5.95×10¹⁶ | 0.0006 | 0.0005 | 0.0013 | 0.0105 | 0.0168 | 0.0316 |
| −0.210 | 1.29×10¹⁷ | 0.0014 | 0.0010 | 0.0028 | 0.0228 | 0.0364 | 0.0684 |
| −0.190 | 2.80×10¹⁷ | 0.0031 | 0.0022 | 0.0061 | 0.0495 | 0.0789 | 0.1483 |
| −0.170 | 6.06×10¹⁷ | 0.0066 | 0.0047 | 0.0132 | 0.1073 | 0.1709 | 0.3212 |
| −0.150 | 1.31×10¹⁸ | 0.0143 | 0.0102 | 0.0286 | 0.2322 | 0.3700 | 0.6954 |
| −0.130 | 2.84×10¹⁸ | 0.0309 | 0.0220 | 0.0619 | 0.5019 | 0.7999 | 1.5033 |
| −0.110 | 6.13×10¹⁸ | 0.0664 | 0.0475 | 0.1333 | 1.0815 | 1.7241 | 3.2395 |
| −0.090 | 1.32×10¹⁹ | 0.1415 | 0.1018 | 0.2851 | 2.3143 | 3.6914 | 6.9344 |
| −0.070 | 2.81×10¹⁹ | 0.2959 | 0.2150 | 0.6005 | 4.8803 | 7.7940 | 14.6334 |
| −0.050 | 5.88×10¹⁹ | 0.5951 | 0.4417 | 1.2264 | 9.9861 | 15.9879 | 29.9852 |

Between those rows, the 1.0×10¹⁷ holes per cm³ of a net doping of 10¹⁷ have this σ/τ, in the same unit:

```
    0.001092     0.000778     0.002184
    0.000778     0.017717     0.028229
    0.002184     0.028229     0.053054
```

Dividing by ne²/mₑ = 0.2818, also in that unit, gives 1/m in 1/mₑ:

```
    0.00387     0.00276     0.00775
    0.00276     0.06287     0.10017
    0.00775     0.10017     0.18827
```

Its principal masses are 4.1 along [0 0 1], over 30 along (−0.30, 0.84, −0.45) and over 30 along (0.95, 0.25, −0.17). The conductivity mass of grains side by side is their harmonic mean, 11.8 mₑ. The Fermi level lies 0.217 eV from the edge, inside the gap, where one parabolic band of free electrons would hold 5.77×10¹⁵ per cm³. The density-of-states mass is therefore (1.00×10¹⁷/5.77×10¹⁵)^(2/3) = 6.70 mₑ.

With four different tenths of the k-points left out of the fit, though never the two at the edges, the conductivity mass is 11.76, 11.85, 11.81 and 11.81. Its largest change, 0.083 mₑ, is taken as the error from the sampling.

For electrons at 300 K, BoltzTraP2 returned these densities and conductivities, with σ/τ in 10¹⁶ S/(m s):

| Fermi level into the band (eV) | Electrons per cm³ | xx | xy | xz | yy | yz | zz |
| --- | --- | --- | --- | --- | --- | --- | --- |
| −0.280 | 1.29×10¹⁶ | 0.0008 | 0.0000 | 0.0002 | 0.0001 | 0.0000 | 0.0003 |
| −0.260 | 2.80×10¹⁶ | 0.0016 | 0.0000 | 0.0003 | 0.0003 | −0.0001 | 0.0006 |
| −0.240 | 6.08×10¹⁶ | 0.0036 | −0.0001 | 0.0007 | 0.0006 | −0.0001 | 0.0014 |
| −0.220 | 1.32×10¹⁷ | 0.0077 | −0.0002 | 0.0015 | 0.0013 | −0.0003 | 0.0030 |
| −0.200 | 2.86×10¹⁷ | 0.0167 | −0.0004 | 0.0033 | 0.0027 | −0.0007 | 0.0066 |
| −0.180 | 6.19×10¹⁷ | 0.0361 | −0.0009 | 0.0072 | 0.0059 | −0.0014 | 0.0143 |
| −0.160 | 1.34×10¹⁸ | 0.0782 | −0.0019 | 0.0155 | 0.0128 | −0.0031 | 0.0309 |
| −0.140 | 2.90×10¹⁸ | 0.1691 | −0.0042 | 0.0336 | 0.0277 | −0.0067 | 0.0668 |
| −0.120 | 6.27×10¹⁸ | 0.3644 | −0.0090 | 0.0724 | 0.0596 | −0.0144 | 0.1439 |
| −0.100 | 1.35×10¹⁹ | 0.7802 | −0.0194 | 0.1549 | 0.1275 | −0.0310 | 0.3080 |
| −0.080 | 2.89×10¹⁹ | 1.6469 | −0.0416 | 0.3271 | 0.2688 | −0.0657 | 0.6497 |
| −0.060 | 6.10×10¹⁹ | 3.3748 | −0.0880 | 0.6701 | 0.5491 | −0.1362 | 1.3292 |

Between those rows, the 1.0×10¹⁷ electrons per cm³ of a net doping of 10¹⁷ have this σ/τ, in the same unit:

```
    0.005840    -0.000144     0.001160
   -0.000144     0.000956    -0.000231
    0.001160    -0.000231     0.002307
```

Dividing by ne²/mₑ = 0.2818, also in that unit, gives 1/m in 1/mₑ:

```
    0.02072    -0.00051     0.00412
   -0.00051     0.00339    -0.00082
    0.00412    -0.00082     0.00819
```

Its principal masses are over 30 along (0.96, −0.04, 0.29), over 30 along (−0.29, −0.17, 0.94) and over 30 along (−0.01, 0.98, 0.17). The conductivity mass of grains side by side is their harmonic mean, 92.9 mₑ, which says only that the band is flat and its carriers are localised. The Fermi level lies 0.227 eV from the edge, inside the gap, where one parabolic band of free electrons would hold 3.84×10¹⁵ per cm³. The density-of-states mass is therefore (1.00×10¹⁷/3.84×10¹⁵)^(2/3) = 8.79 mₑ.

With four different tenths of the k-points left out of the fit, though never the two at the edges, the conductivity mass is 94.28, 92.70, 94.23 and 93.31. Its largest change, 1.4 mₑ, is taken as the error from the sampling. BoltzTraP2's four fits and sums, for both carriers, took 8 s on 4 CPUs (AMD EPYC).

Hotter carriers reach further from the edge, where a band is no longer a parabola and other valleys begin:

| Carriers | T (K) | Lightest | Middle | Heaviest | Conductivity mass | Density-of-states mass |
| --- | --- | --- | --- | --- | --- | --- |
| holes | 300 | 4.10 | over 30 | over 30 | 11.8 | 6.70 |
| holes | 600 | 7.54 | over 30 | over 30 | 21.8 | 4.63 |
| holes | 900 | 11.3 | over 30 | over 30 | over 30 | 3.53 |
| electrons | 300 | over 30 | over 30 | over 30 | over 30 | 8.79 |
| electrons | 600 | over 30 | over 30 | over 30 | over 30 | 5.48 |
| electrons | 900 | over 30 | over 30 | over 30 | over 30 | 3.97 |

#### The undoped crystal

A band holds carriers as N = 2(m kT/2πħ²)^(3/2) levels at its edge would, with m the density-of-states mass above. Heat then excites nᵢ = √(N_c N_v) exp(−E_g/2kT) of each kind. The gap is 3.136 + 2.226 = 5.362 eV, with the correction from the dielectric-dependent hybrid of r²SCAN, and is kept at its value for atoms at rest. Hybrids differ in how much exact exchange they mix in, and so in the gap. In the calculation of this polymorph's optics, HSE06 widens it by 3.719 − 3.060 = 0.659 eV. That would multiply nᵢ at 300 K by exp((2.226 − 0.659) eV/2kT), which is about 1.5×10¹³, and shows how uncertain nᵢ is.

| T (K) | N_c (per cm³) | N_v (per cm³) | E_g/2kT | nᵢ (per cm³) | Fermi level above the valence top (eV) |
| --- | --- | --- | --- | --- | --- |
| 300 | 6.54×10²⁰ | 4.35×10²⁰ | 103.71 | 4.87×10⁻²⁵ | 2.676 |
| 600 | 9.12×10²⁰ | 7.07×10²⁰ | 51.85 | 0.0242 | 2.674 |
| 900 | 1.03×10²¹ | 8.65×10²⁰ | 34.57 | 9.17×10⁵ | 2.674 |

#### Limits

A mass's error bar is its largest change when a tenth of the k-points is left out of the fit. That covers the sampling alone, and not the functional or the model. Spin–orbit coupling is left out of S12 and S7, though heavy elements make up much of a band edge in the run that relaxed the cell, so that side's mass is uncertain. No Boltzmann mobility of S12 is given for holes. The holes' conductivity mass is over 3 electron masses, so they would go only about an atomic spacing between collisions, and band transport doesn't describe them. No Boltzmann mobility of S12 is given for electrons. The electrons' conductivity mass is over 3 electron masses, so they would go only about an atomic spacing between collisions, and band transport doesn't describe them. Whether the crystal can be doped is a question for its defects.

## Thermoelectric transport

The bands are VASP's, in r²SCAN, with a Hubbard U where the polymorph has one.

### Thermoelectric transport in Cs5K5Rb6Tl5Au6Cl18F9 (S7)

State S12 stands for the polymorph. Values are also given for S7, which has no share of its own. The bands, and any rates of scattering, are those of the calculation of the carriers.

### Ordering S12

#### From the bands alone

The Seebeck coefficient S is the mean entropy that a carrier takes with it, over its charge. It depends on how the time between collisions changes with energy, and not on its size, so with few carriers, all of one kind, the bands nearly settle it. Rigid bands are filled to each doping. Two simple models show how much it hangs on the scattering: one time for all carriers, and a rate in proportion to the density of states, as sound waves give. σ/τ is the conductivity for each second of that one time. A mean S is tr(σS)/tr σ, in which each direction counts by its conductivity, so off-diagonal terms can put it outside the three entries shown. The second model's rate can turn the sign of S, which is that model's doing and no prediction. Where heat excites about as many carriers as the doping gives, electrons and holes cancel in S, which then hangs on the gap and on the ratio of their times.

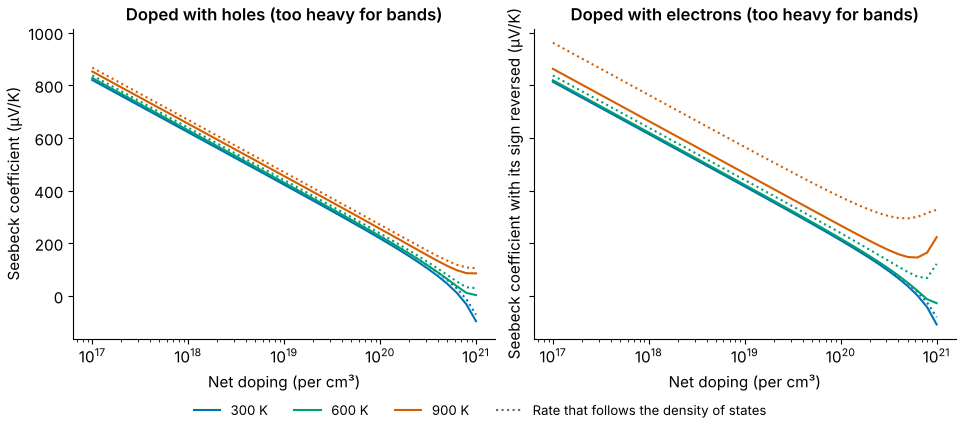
The Seebeck coefficient of state S12 of Cs5K5Rb6Tl5Au6Cl18F9 (S7) from its bands alone, for grains side by side. Solid lines give every carrier the same time between collisions, and dotted ones a rate of scattering in proportion to the density of states. Where the carriers are too heavy for bands, the values are only formal.

With holes, which are too heavy for band transport, so that these are formal values, BoltzTraP2's sums give the following, with S in μV/K:

| T (K) | Net doping per cm³ | Fermi level into the band (eV) | S xx | S yy | S zz | Mean S | Mean S in the second model | σ/τ (S/(m s)) |
| --- | --- | --- | --- | --- | --- | --- | --- | --- |
| 300 | 10¹⁷ | −0.225 | +809 | +826 | +820 | +820 | +827 | 1.15×10¹⁴ |
| 300 | 3×10¹⁷ | −0.197 | +714 | +731 | +725 | +725 | +733 | 3.46×10¹⁴ |
| 300 | 10¹⁸ | −0.165 | +610 | +628 | +621 | +621 | +629 | 1.15×10¹⁵ |
| 300 | 3×10¹⁸ | −0.137 | +516 | +533 | +527 | +527 | +534 | 3.46×10¹⁵ |
| 300 | 10¹⁹ | −0.106 | +411 | +429 | +422 | +422 | +430 | 1.15×10¹⁶ |
| 300 | 3×10¹⁹ | −0.077 | +315 | +333 | +326 | +326 | +334 | 3.39×10¹⁶ |
| 300 | 10²⁰ | −0.044 | +207 | +224 | +218 | +218 | +227 | 1.08×10¹⁷ |
| 300 | 3×10²⁰ | −0.010 | +97 | +114 | +109 | +109 | +121 | 2.76×10¹⁷ |
| 300 | 10²¹ | +0.057 | −103 | −93 | −96 | −96 | −71 | 2.95×10¹⁷ |
| 600 | 10¹⁷ | −0.469 | +837 | +827 | +829 | +827 | +837 | 6.26×10¹³ |
| 600 | 3×10¹⁷ | −0.412 | +742 | +733 | +734 | +732 | +743 | 1.88×10¹⁴ |
| 600 | 10¹⁸ | −0.350 | +638 | +629 | +630 | +629 | +639 | 6.26×10¹⁴ |
| 600 | 3×10¹⁸ | −0.293 | +544 | +534 | +535 | +534 | +544 | 1.88×10¹⁵ |
| 600 | 10¹⁹ | −0.230 | +440 | +430 | +431 | +430 | +440 | 6.22×10¹⁵ |
| 600 | 3×10¹⁹ | −0.172 | +345 | +334 | +336 | +334 | +345 | 1.84×10¹⁶ |
| 600 | 10²⁰ | −0.107 | +239 | +226 | +228 | +226 | +238 | 5.83×10¹⁶ |
| 600 | 3×10²⁰ | −0.041 | +140 | +118 | +122 | +120 | +133 | 1.49×10¹⁷ |
| 600 | 10²¹ | +0.081 | +118 | −31 | +5 | +3 | +30 | 2.03×10¹⁷ |
| 900 | 10¹⁷ | −0.716 | +894 | +844 | +856 | +852 | +867 | 4.43×10¹³ |
| 900 | 3×10¹⁷ | −0.631 | +799 | +750 | +761 | +758 | +772 | 1.33×10¹⁴ |
| 900 | 10¹⁸ | −0.538 | +696 | +646 | +657 | +654 | +668 | 4.42×10¹⁴ |
| 900 | 3×10¹⁸ | −0.452 | +601 | +551 | +562 | +559 | +574 | 1.33×10¹⁵ |
| 900 | 10¹⁹ | −0.359 | +497 | +447 | +458 | +455 | +470 | 4.40×10¹⁵ |
| 900 | 3×10¹⁹ | −0.272 | +403 | +352 | +363 | +360 | +375 | 1.30×10¹⁶ |
| 900 | 10²⁰ | −0.175 | +302 | +246 | +258 | +255 | +270 | 4.16×10¹⁶ |
| 900 | 3×10²⁰ | −0.077 | +215 | +145 | +161 | +158 | +175 | 1.10×10¹⁷ |
| 900 | 10²¹ | +0.078 | +164 | +42 | +78 | +86 | +106 | 2.30×10¹⁷ |

With four different tenths of the k-points left out of the fit, the mean S at 300 K and 10¹⁹ holes per cm³ is +422.5, +421.9, +422.3 and +421.9.

With electrons, which are too heavy for band transport, so that these are formal values, BoltzTraP2's sums give the following, with S in μV/K:

| T (K) | Net doping per cm³ | Fermi level into the band (eV) | S xx | S yy | S zz | Mean S | Mean S in the second model | σ/τ (S/(m s)) |
| --- | --- | --- | --- | --- | --- | --- | --- | --- |
| 300 | 10¹⁷ | −0.230 | −812 | −824 | −807 | −813 | −815 | 3.56×10¹³ |
| 300 | 3×10¹⁷ | −0.201 | −718 | −729 | −712 | −718 | −721 | 1.07×10¹⁴ |
| 300 | 10¹⁸ | −0.170 | −614 | −626 | −608 | −615 | −617 | 3.55×10¹⁴ |
| 300 | 3×10¹⁸ | −0.142 | −519 | −531 | −514 | −520 | −522 | 1.06×10¹⁵ |
| 300 | 10¹⁹ | −0.110 | −415 | −427 | −409 | −416 | −418 | 3.53×10¹⁵ |
| 300 | 3×10¹⁹ | −0.082 | −319 | −330 | −313 | −320 | −322 | 1.04×10¹⁶ |
| 300 | 10²⁰ | −0.049 | −210 | −222 | −205 | −211 | −215 | 3.27×10¹⁶ |
| 300 | 3×10²⁰ | −0.015 | −100 | −111 | −94 | −101 | −107 | 8.09×10¹⁶ |
| 300 | 10²¹ | +0.049 | +109 | +99 | +115 | +108 | +81 | 7.74×10¹⁶ |
| 600 | 10¹⁷ | −0.474 | −817 | −827 | −819 | −819 | −837 | 1.79×10¹³ |
| 600 | 3×10¹⁷ | −0.417 | −723 | −732 | −725 | −724 | −743 | 5.38×10¹³ |
| 600 | 10¹⁸ | −0.355 | −619 | −629 | −621 | −621 | −639 | 1.79×10¹⁴ |
| 600 | 3×10¹⁸ | −0.298 | −524 | −534 | −526 | −526 | −544 | 5.37×10¹⁴ |
| 600 | 10¹⁹ | −0.235 | −420 | −430 | −422 | −422 | −440 | 1.78×10¹⁵ |
| 600 | 3×10¹⁹ | −0.178 | −324 | −334 | −326 | −326 | −345 | 5.26×10¹⁵ |
| 600 | 10²⁰ | −0.112 | −216 | −226 | −219 | −218 | −239 | 1.65×10¹⁶ |
| 600 | 3×10²⁰ | −0.046 | −107 | −119 | −112 | −109 | −138 | 4.13×10¹⁶ |
| 600 | 10²¹ | +0.081 | +49 | −6 | −22 | +28 | −122 | 4.43×10¹⁶ |
| 900 | 10¹⁷ | −0.719 | −848 | −888 | −893 | −862 | −961 | 1.31×10¹³ |
| 900 | 3×10¹⁷ | −0.633 | −754 | −793 | −799 | −768 | −867 | 3.92×10¹³ |
| 900 | 10¹⁸ | −0.540 | −650 | −689 | −695 | −664 | −763 | 1.31×10¹⁴ |
| 900 | 3×10¹⁸ | −0.455 | −555 | −595 | −600 | −569 | −669 | 3.91×10¹⁴ |
| 900 | 10¹⁹ | −0.361 | −451 | −491 | −497 | −466 | −566 | 1.30×10¹⁵ |
| 900 | 3×10¹⁹ | −0.274 | −356 | −397 | −403 | −371 | −473 | 3.85×10¹⁵ |
| 900 | 10²⁰ | −0.177 | −252 | −295 | −302 | −268 | −376 | 1.22×10¹⁶ |
| 900 | 3×10²⁰ | −0.077 | −156 | −209 | −222 | −178 | −305 | 3.20×10¹⁶ |
| 900 | 10²¹ | +0.108 | −172 | −244 | −271 | −223 | −327 | 7.82×10¹⁶ |

With four different tenths of the k-points left out of the fit, the mean S at 300 K and 10¹⁹ electrons per cm³ is −415.7, −415.3, −415.9 and −415.7.

### Ordering S7

#### From the bands alone

The Seebeck coefficient S is the mean entropy that a carrier takes with it, over its charge. It depends on how the time between collisions changes with energy, and not on its size, so with few carriers, all of one kind, the bands nearly settle it. Rigid bands are filled to each doping. Two simple models show how much it hangs on the scattering: one time for all carriers, and a rate in proportion to the density of states, as sound waves give. σ/τ is the conductivity for each second of that one time. A mean S is tr(σS)/tr σ, in which each direction counts by its conductivity, so off-diagonal terms can put it outside the three entries shown. The second model's rate can turn the sign of S, which is that model's doing and no prediction. Where heat excites about as many carriers as the doping gives, electrons and holes cancel in S, which then hangs on the gap and on the ratio of their times.

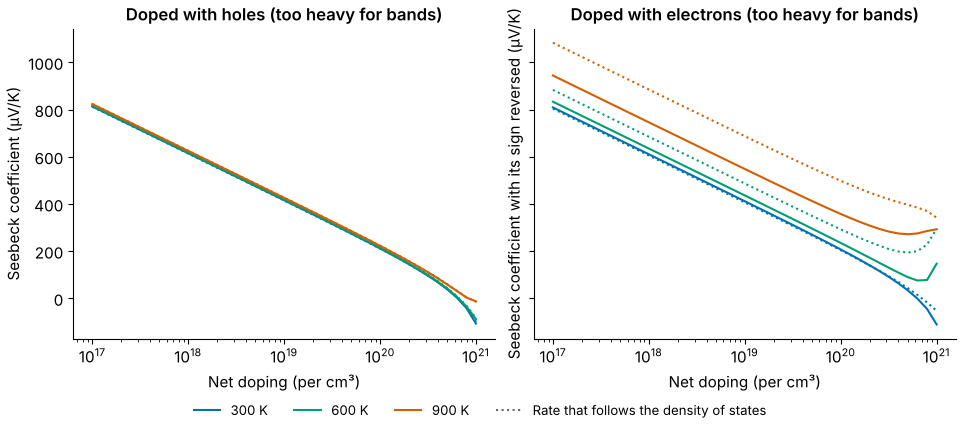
The Seebeck coefficient of state S7 of Cs5K5Rb6Tl5Au6Cl18F9 from its bands alone, for grains side by side. Solid lines give every carrier the same time between collisions, and dotted ones a rate of scattering in proportion to the density of states. Where the carriers are too heavy for bands, the values are only formal.

With holes, which are too heavy for band transport, so that these are formal values, BoltzTraP2's sums give the following, with S in μV/K:

| T (K) | Net doping per cm³ | Fermi level into the band (eV) | S xx | S yy | S zz | Mean S | Mean S in the second model | σ/τ (S/(m s)) |
| --- | --- | --- | --- | --- | --- | --- | --- | --- |
| 300 | 10¹⁷ | −0.217 | +787 | +790 | +806 | +813 | +812 | 2.40×10¹⁴ |
| 300 | 3×10¹⁷ | −0.188 | +692 | +696 | +711 | +719 | +717 | 7.19×10¹⁴ |
| 300 | 10¹⁸ | −0.157 | +588 | +592 | +608 | +615 | +613 | 2.39×10¹⁵ |
| 300 | 3×10¹⁸ | −0.129 | +493 | +497 | +513 | +520 | +518 | 7.17×10¹⁵ |
| 300 | 10¹⁹ | −0.097 | +389 | +393 | +409 | +416 | +414 | 2.38×10¹⁶ |
| 300 | 3×10¹⁹ | −0.068 | +294 | +297 | +313 | +320 | +319 | 7.04×10¹⁶ |
| 300 | 10²⁰ | −0.035 | +186 | +189 | +204 | +211 | +211 | 2.23×10¹⁷ |
| 300 | 3×10²⁰ | 0.000 | +80 | +79 | +95 | +102 | +102 | 5.67×10¹⁷ |
| 300 | 10²¹ | +0.070 | −108 | −121 | −110 | −107 | −100 | 5.48×10¹⁷ |
| 600 | 10¹⁷ | −0.458 | +821 | +814 | +822 | +816 | +817 | 1.29×10¹⁴ |
| 600 | 3×10¹⁷ | −0.401 | +726 | +720 | +728 | +721 | +722 | 3.88×10¹⁴ |
| 600 | 10¹⁸ | −0.339 | +623 | +616 | +624 | +617 | +618 | 1.29×10¹⁵ |
| 600 | 3×10¹⁸ | −0.282 | +528 | +521 | +529 | +523 | +523 | 3.87×10¹⁵ |
| 600 | 10¹⁹ | −0.220 | +424 | +417 | +425 | +418 | +419 | 1.28×10¹⁶ |
| 600 | 3×10¹⁹ | −0.162 | +329 | +321 | +330 | +322 | +323 | 3.80×10¹⁶ |
| 600 | 10²⁰ | −0.096 | +223 | +214 | +223 | +214 | +215 | 1.20×10¹⁷ |
| 600 | 3×10²⁰ | −0.029 | +124 | +111 | +119 | +104 | +105 | 3.00×10¹⁷ |
| 600 | 10²¹ | +0.099 | +111 | +32 | +26 | −88 | −84 | 3.03×10¹⁷ |
| 900 | 10¹⁷ | −0.703 | +917 | +870 | +872 | +823 | +824 | 8.74×10¹³ |
| 900 | 3×10¹⁷ | −0.618 | +822 | +775 | +777 | +728 | +729 | 2.62×10¹⁴ |
| 900 | 10¹⁸ | −0.524 | +718 | +672 | +673 | +625 | +625 | 8.74×10¹⁴ |
| 900 | 3×10¹⁸ | −0.439 | +624 | +577 | +579 | +530 | +531 | 2.62×10¹⁵ |
| 900 | 10¹⁹ | −0.345 | +521 | +473 | +475 | +426 | +426 | 8.68×10¹⁵ |
| 900 | 3×10¹⁹ | −0.259 | +427 | +379 | +380 | +330 | +331 | 2.57×10¹⁶ |
| 900 | 10²⁰ | −0.161 | +328 | +276 | +276 | +222 | +223 | 8.10×10¹⁶ |
| 900 | 3×10²⁰ | −0.061 | +251 | +185 | +182 | +116 | +117 | 2.04×10¹⁷ |
| 900 | 10²¹ | +0.112 | +252 | +111 | +63 | −13 | −14 | 2.69×10¹⁷ |

With four different tenths of the k-points left out of the fit, the mean S at 300 K and 10¹⁹ holes per cm³ is +415.7, +415.7, +415.7 and +415.4.

With electrons, which are too heavy for band transport, so that these are formal values, BoltzTraP2's sums give the following, with S in μV/K:

| T (K) | Net doping per cm³ | Fermi level into the band (eV) | S xx | S yy | S zz | Mean S | Mean S in the second model | σ/τ (S/(m s)) |
| --- | --- | --- | --- | --- | --- | --- | --- | --- |
| 300 | 10¹⁷ | −0.227 | −810 | −805 | −807 | −809 | −804 | 3.03×10¹³ |
| 300 | 3×10¹⁷ | −0.199 | −715 | −711 | −712 | −714 | −709 | 9.10×10¹³ |
| 300 | 10¹⁸ | −0.168 | −611 | −607 | −608 | −610 | −605 | 3.03×10¹⁴ |
| 300 | 3×10¹⁸ | −0.139 | −517 | −512 | −514 | −516 | −510 | 9.08×10¹⁴ |
| 300 | 10¹⁹ | −0.108 | −412 | −408 | −409 | −411 | −406 | 3.01×10¹⁵ |
| 300 | 3×10¹⁹ | −0.079 | −316 | −312 | −313 | −316 | −311 | 8.86×10¹⁵ |
| 300 | 10²⁰ | −0.046 | −208 | −203 | −205 | −207 | −204 | 2.76×10¹⁶ |
| 300 | 3×10²⁰ | −0.013 | −98 | −94 | −95 | −97 | −99 | 6.73×10¹⁶ |
| 300 | 10²¹ | +0.051 | +111 | +112 | +111 | +111 | +53 | 6.16×10¹⁶ |
| 600 | 10¹⁷ | −0.471 | −824 | −853 | −855 | −833 | −883 | 1.53×10¹³ |
| 600 | 3×10¹⁷ | −0.415 | −729 | −758 | −760 | −738 | −788 | 4.59×10¹³ |
| 600 | 10¹⁸ | −0.352 | −625 | −655 | −656 | −635 | −685 | 1.53×10¹⁴ |
| 600 | 3×10¹⁸ | −0.295 | −530 | −560 | −561 | −540 | −590 | 4.58×10¹⁴ |
| 600 | 10¹⁹ | −0.233 | −426 | −456 | −458 | −436 | −487 | 1.52×10¹⁵ |
| 600 | 3×10¹⁹ | −0.175 | −331 | −361 | −363 | −341 | −393 | 4.48×10¹⁵ |
| 600 | 10²⁰ | −0.110 | −223 | −258 | −260 | −235 | −292 | 1.41×10¹⁶ |
| 600 | 3×10²⁰ | −0.044 | −118 | −168 | −170 | −135 | −212 | 3.55×10¹⁶ |
| 600 | 10²¹ | +0.082 | −41 | −263 | −251 | −147 | −296 | 5.44×10¹⁶ |
| 900 | 10¹⁷ | −0.717 | −900 | −1019 | −1002 | −944 | −1083 | 1.36×10¹³ |
| 900 | 3×10¹⁷ | −0.632 | −806 | −925 | −907 | −849 | −988 | 4.09×10¹³ |
| 900 | 10¹⁸ | −0.538 | −702 | −821 | −804 | −746 | −885 | 1.36×10¹⁴ |
| 900 | 3×10¹⁸ | −0.453 | −607 | −726 | −709 | −651 | −790 | 4.08×10¹⁴ |
| 900 | 10¹⁹ | −0.359 | −504 | −623 | −606 | −548 | −687 | 1.36×10¹⁵ |
| 900 | 3×10¹⁹ | −0.273 | −410 | −531 | −513 | −455 | −595 | 4.04×10¹⁵ |
| 900 | 10²⁰ | −0.175 | −309 | −435 | −417 | −358 | −498 | 1.32×10¹⁶ |
| 900 | 3×10²⁰ | −0.076 | −229 | −366 | −344 | −285 | −423 | 3.74×10¹⁶ |
| 900 | 10²¹ | +0.101 | −269 | −321 | −294 | −292 | −342 | 1.66×10¹⁷ |

With four different tenths of the k-points left out of the fit, the mean S at 300 K and 10¹⁹ electrons per cm³ is −411.6, −411.4, −411.1 and −411.6.

#### Limits

The error bar on a Seebeck coefficient from the bands alone is its largest change when a tenth of the k-points is left out of the fit. That covers the sampling alone, and not the functional or the model. Spin–orbit coupling is left out of S12 and S7, though heavy elements make up much of a band edge in the run that relaxed the cell, so that side's mass is uncertain. No power factor of S12 is given for holes. The holes' conductivity mass is over 3 electron masses, so they would go only about an atomic spacing between collisions, and band transport doesn't describe them. No power factor of S12 is given for electrons. The electrons' conductivity mass is over 3 electron masses, so they would go only about an atomic spacing between collisions, and band transport doesn't describe them. The holes are so heavy that they may hop, and the Seebeck coefficient of a band then doesn't apply. The electrons are so heavy that they may hop, and the Seebeck coefficient of a band then doesn't apply. The bands are taken as rigid, and as they are at 0 K. Whether the crystal can be doped so far, or survives these temperatures, isn't decided here.
